# Simulated properties of Co3Mo5F26, polymorph S52

The nominal charges in Co3Mo5F26 are Co +2, Mo +4 and F -1. A structure search gave the polymorphs and their orderings their names. “The learned potential” is the interatomic potential of that search. Our DFT code, like VASP, is a plane-wave DFT code. These logs supplement a report on the compound, whose other calculations supply the inputs that aren't derived here.

S52, an ordered state, as relaxed in r²SCAN+rVV10 with no U, in fractional coordinates:
Cm; a 9.656, b 11.701, c 7.670, α 90.0, β 90.6, γ 90.0
Co 4b 0.362 0.271 0.604
Co 2a 0.553 0.000 0.101
Mo 4b 0.342 0.273 0.106
Mo 2a 0.151 0.000 0.595
Mo 2a 0.131 0.000 0.087
Mo 2a 0.577 0.000 0.596
F 4b 0.499 0.606 0.531
F 4b 0.474 0.155 0.171
F 4b 0.413 0.268 0.871
F 4b 0.477 0.602 0.174
F 2a 0.062 0.000 0.838
F 4b 0.511 0.161 0.550
F 2a 0.629 0.000 0.343
F 4b 0.285 0.731 0.347
F 2a 0.322 0.000 0.023
F 4b 0.221 0.153 0.674
F 4b 0.715 0.890 0.041
F 4b 0.734 0.103 0.660
F 4b 0.182 0.166 0.043
F 2a 0.200 0.000 0.334
F 2a 0.527 0.000 0.847
F 2a 0.363 0.000 0.566
Co has 6 or 7 F at 1.96–2.30 Å; Mo has 6 or 7 F at 1.90–2.07 Å.
By those neighbours, no two Co share an anion; the Mo polyhedra share corners with one another and form a three-dimensional network. All the bonds between cations and anions together form a three-dimensional network.

A calculation below may use another cell or other axes, or relax the structure again.

## Magnetism of Co3Mo5F26, polymorph S52

These runs look for the magnetic ground state. They fix a Hubbard U, try several fillings of the open shells, and go on to compare spin orders where there are any to compare.

Starting structure, polymorph S52, as r²SCAN+rVV10 relaxed it
atoms  volume (Å³ an atom)
34     12.744

Our DFT code, linear response in r²SCAN+U, polymorph S52, in a first state, with U in = Co 4.0 eV, Mo 4.0 eV, cell repeated 1×1×1
Crystal: 34 atoms, lattice volume = 433.284 Å³
Co (atom 26 and its equivalents): n₀ = 7.1349, χ₀ = -0.0340 eV⁻¹, χ = -0.0298 eV⁻¹, U = 4.085 eV
Co (atom 28 and its equivalents): n₀ = 7.1325, χ₀ = -0.0334 eV⁻¹, χ = -0.0293 eV⁻¹, U = 4.206 eV
Mo (atom 29 and its equivalents): n₀ = 3.6853, χ₀ = -0.2394 eV⁻¹, χ = -0.1423 eV⁻¹, U = 2.846 eV
Mo (atom 30 and its equivalents): n₀ = 3.6595, χ₀ = -0.2347 eV⁻¹, χ = -0.1406 eV⁻¹, U = 2.850 eV
Mo (atom 32 and its equivalents): n₀ = 3.6801, χ₀ = -0.2323 eV⁻¹, χ = -0.1396 eV⁻¹, U = 2.857 eV
Mo (atom 33 and its equivalents): n₀ = 3.6470, χ₀ = -0.2320 eV⁻¹, χ = -0.1413 eV⁻¹, U = 2.761 eV

Our DFT code, linear response in r²SCAN+U, polymorph S52, in the lowest state of the search below, with U in = Co 4.13 eV, Mo 2.83 eV, cell repeated 1×1×1
Crystal: 34 atoms, lattice volume = 433.284 Å³
Co (atom 26 and its equivalents): n₀ = 7.1331, χ₀ = -0.0337 eV⁻¹, χ = -0.0296 eV⁻¹, U = 4.104 eV
Co (atom 28 and its equivalents): n₀ = 7.1308, χ₀ = -0.0332 eV⁻¹, χ = -0.0291 eV⁻¹, U = 4.236 eV
Mo (atom 29 and its equivalents): n₀ = 3.7267, χ₀ = -0.2498 eV⁻¹, χ = -0.1460 eV⁻¹, U = 2.843 eV
Mo (atom 30 and its equivalents): n₀ = 3.7005, χ₀ = -0.2434 eV⁻¹, χ = -0.1439 eV⁻¹, U = 2.840 eV
Mo (atom 32 and its equivalents): n₀ = 3.7222, χ₀ = -0.2426 eV⁻¹, χ = -0.1432 eV⁻¹, U = 2.860 eV
Mo (atom 33 and its equivalents): n₀ = 3.6882, χ₀ = -0.2406 eV⁻¹, χ = -0.1448 eV⁻¹, U = 2.745 eV

U by element, polymorph S52. The U used comes from the state before the last search, as the mean over that element's sites, and the last column is how far it moves when recalculated in that search's lowest state
element  U used (eV)  from             change (eV)
Co       4.13         linear response  0.02
Mo       2.83         linear response  0.0

Occupation-matrix control in r²SCAN+U, polymorph S52, Co with 7 electrons: 12 of 12 starts converged (the shell has 10 high-spin fillings), and the lowest 10 are listed
start                            above lowest (eV an ion)  gap (eV)  moments (μB)
↑ z2 xz yz x2-y2 xy, ↓ z2 xz     0.0000                    1.49      Co |m| 2.64 to 2.64 Mo |m| 1.06 to 1.17
↑ z2 xz yz x2-y2 xy, ↓ xz x2-y2  0.0000                    1.49      Co |m| 2.64 to 2.64 Mo |m| 1.06 to 1.17
↑ z2 xz yz x2-y2 xy, ↓ x2-y2 xy  0.0000                    1.49      Co |m| 2.64 to 2.64 Mo |m| 1.06 to 1.17
↑ z2 xz yz x2-y2 xy, ↓ z2 x2-y2  0.0000                    1.49      Co |m| 2.64 to 2.64 Mo |m| 1.06 to 1.17
↑ z2 xz yz x2-y2 xy, ↓ z2 yz     0.0158                    1.48      Co |m| 2.64 to 2.64 Mo |m| 1.06 to 1.17
↑ z2 xz yz x2-y2 xy, ↓ xz yz     0.2137                    1.49      Co |m| 2.64 to 2.64 Mo |m| 1.06 to 1.17
↑ z2 xz yz x2-y2 xy, ↓ xz xy     0.2754                    1.53      Co |m| 2.63 to 2.64 Mo |m| 1.06 to 1.18
↑ z2 xz yz x2-y2 xy, ↓ yz xy     0.3238                    1.28      Co |m| 2.63 to 2.64 Mo |m| 1.06 to 1.17
↑ z2 xz yz x2-y2 xy, ↓ yz x2-y2  0.6544                    1.58      Co |m| 2.63 to 2.64 Mo |m| 1.06 to 1.17
↑ z2 xz yz x2-y2 xy, ↓ z2 xy     0.7149                    1.59      Co |m| 2.63 to 2.64 Mo |m| 1.05 to 1.16

Occupation-matrix control in r²SCAN+U, polymorph S52, Mo with 2 electrons: 12 of 12 starts converged (the shell has 10 high-spin fillings), and the lowest 10 are listed
start               above lowest (eV an ion)  gap (eV)  moments (μB)
↑ xz yz, ↓ none     0.0000                    1.50      Co |m| 2.64 to 2.64 Mo |m| 1.06 to 1.17
↑ xz x2-y2, ↓ none  0.0000                    1.50      Co |m| 2.64 to 2.64 Mo |m| 1.06 to 1.17
↑ yz x2-y2, ↓ none  0.0000                    1.50      Co |m| 2.64 to 2.64 Mo |m| 1.06 to 1.17
↑ z2 xz, ↓ none     0.0000                    1.50      Co |m| 2.64 to 2.64 Mo |m| 1.06 to 1.17
↑ z2 yz, ↓ none     0.0000                    1.50      Co |m| 2.64 to 2.64 Mo |m| 1.06 to 1.17
↑ z2 x2-y2, ↓ none  0.0000                    1.50      Co |m| 2.64 to 2.64 Mo |m| 1.06 to 1.17
↑ xz, ↓ xz          0.1781                    1.19      Co |m| 2.63 to 2.64 Mo |m| 0.01 to 1.12
↑ x2-y2 xy, ↓ none  0.2012                    0.81      Co |m| 2.64 to 2.64 Mo |m| 1.06 to 1.17
↑ z2 xy, ↓ none     0.2012                    0.82      Co |m| 2.64 to 2.64 Mo |m| 1.06 to 1.17
↑ xz xy, ↓ none     0.2062                    0.77      Co |m| 2.64 to 2.64 Mo |m| 1.06 to 1.17

U-ramping in r²SCAN+U, polymorph S52
share of U  E (eV)        gap (eV)
0           -61296.92788  0.213
0.1         -61295.71954  0.33
0.2         -61294.52469  0.463
0.4         -61292.17211  0.724
0.6         -61289.86393  0.984
0.8         -61287.59632  1.246
1           -61285.36663  1.496

The routes to the ground state at that U, polymorph S52. Each is named for its start, which the run is free to leave. The fillings tried have the nominal charge's count of electrons, or one within an electron of it. Where none of them beat the state that the search began with, an element's lowest filling is that state's
route                          E (eV)        gap (eV)  moments (μB)
lowest of all                  -61285.4185   1.439     Co +2.64,+2.64,-2.63 Mo +1.06,-1.11,+1.06,+1.08,+1.16
each element's lowest filling  -61285.36678  1.494     Co +2.64,+2.64,+2.64 Mo +1.06,+1.15,+1.06,+1.09,+1.17
Our code's search              -61285.4185   1.439     Co +2.64,+2.64,-2.63 Mo +1.06,-1.11,+1.06,+1.08,+1.16
U-ramping                      -61285.36663  1.496     Co +2.64,+2.64,+2.64 Mo +1.06,+1.15,+1.06,+1.09,+1.17

Unlike fillings after relaxation of the cell and atoms in r²SCAN+U+D4, polymorph S52. The spin orders are calculated on filling 1
state      atoms  volume (Å³ an atom)  space group  E (eV)        gap (eV)  moments (μB)
filling 1  34     13.125               Cm           -61287.27668  1.513     Co +2.66,+2.66,+2.65 Mo +1.07,+1.16,+1.07,+1.10,+1.18
filling 2  34     13.139               Cm           -61287.24549  1.509     Co +2.66,+2.66,+2.64 Mo +1.07,+1.16,+1.07,+1.10,+1.18
filling 3  34     13.116               P1           -61284.99255  1.674     Co +2.66,+2.66,+2.64 Mo +0.01,+0.01,+0.01,+0.00,+0.02

The same in HSE06+D4, polymorph S52
state      E (eV)        gap (eV)  moments (μB)
filling 1  -61189.00883  1.778     Co +2.65,+2.65,+2.64 Mo +1.06,+1.15,+1.06,+1.09,+1.18
filling 2  -61188.97662  1.774     Co +2.65,+2.65,+2.64 Mo +1.06,+1.15,+1.06,+1.09,+1.18
filling 3  -61187.06588  1.834     Co +2.65,+2.65,+2.64 Mo +0.01,+0.01,+0.01,+0.00,+0.03

The primitive cell to which the supercells and wavevectors below refer, and its spins, polymorph S52
a =   4.8802  -5.9019   0.0289  (Å; length 7.658)
b =   4.8812   5.9028   0.0378  (Å; length 7.660)
c =   0.0362   0.0058   7.7457  (Å; length 7.746)
element  fractional position   moment (μB)
Co       0.6327 0.0890 0.3954  +2.66
Co       0.0884 0.6332 0.3970  +2.66
Co       0.5520 0.5524 0.8999  +2.65
Mo       0.6171 0.0698 0.8939  +1.07
Mo       0.1499 0.1502 0.4037  +1.16
Mo       0.0692 0.6175 0.8956  +1.07
Mo       0.1340 0.1344 0.9110  +1.10
Mo       0.5737 0.5742 0.4033  +1.18

Collinear spin orders in r²SCAN+U, polymorph S52: the lowest 14 of 38, each against parallel spins in its own supercell (rows of the matrix on the primitive cell)
supercell    spins             above parallel (meV a primitive cell)  gap (eV)
100/010/001  uududduu          -46.120                                1.51
100/010/001  uuddduuu          -45.688                                1.50
100/010/001  uuuddduu          -43.523                                1.51
100/010/001  uudddduu          -40.847                                1.50
100/010/001  uuudddud          -40.821                                1.49
100/010/001  uududuud          -38.062                                1.50
100/010/001  uuududdd          -37.794                                1.48
100/020/001  udddduuuduuuuddd  -36.446                                1.51
100/010/001  ududduuu          -36.224                                1.54
110/020/001  dduuuudduuddddud  -34.633                                1.50
200/010/001  uddduuduududduud  -34.274                                1.52
100/010/002  uududdudddududdu  -34.232                                1.52
100/010/001  uududdud          -33.975                                1.53
110/020/001  dddududuuuududdd  -32.849                                1.53

The order that is called the lowest from here on, polymorph S52
uududduu in 100/010/001

Our DFT code, HSE06, polymorph S52, the lowest order, run in supercell 100/010/001
Crystal: 34 atoms, lattice volume = 446.258 Å³
Magnetization: 5.0000 μB (154.0000 up, 149.0000 down)
Absolute magnetization: 18.9084 μB (∫|ρ↑−ρ↓|, with the PAW one-centre terms)
E sigma→0 (E₀):  -61185.357729 eV

Our DFT code, HSE06, polymorph S52, a rival (uuddduuu in 100/010/001), run in supercell 100/010/001
Crystal: 34 atoms, lattice volume = 446.258 Å³
Magnetization: 5.0000 μB (154.0000 up, 149.0000 down)
Absolute magnetization: 18.9090 μB (∫|ρ↑−ρ↓|, with the PAW one-centre terms)
E sigma→0 (E₀):  -61185.357178 eV

That rival above the lowest order, polymorph S52. It is the closest among the orders that fit one supercell with the lowest, kept their moments before the hybrid and differ from it in the fitted pairs' alignments. The hybrid's difference is rounded to a hundredth of a meV
functional  meV a primitive cell
r²SCAN+U    0.432
HSE06       0.550

The lowest order after its own relaxation in r²SCAN+U+D4, polymorph S52
state         atoms  volume (Å³ an atom)  space group  E (eV)        gap (eV)  moments (μB)
lowest order  34     13.105               P1           -61287.32605  1.5       Co +2.65,+2.65,-2.64 Mo +1.06,-1.12,-1.05,+1.07,+1.17



Our DFT code, the lowest of the runs with spin–orbit coupling, polymorph S52. Fully relativistic potentials give this energy a zero of its own.
r²SCAN+U gives a shell that isn't half full too little orbital moment, in an f shell by several times, so its orbital and total moments here are unreliable
Magnetization: |M| = 4.9954 μB,  M = (+3.5332, +3.5314, -0.0006) μB
E sigma→0 (E₀):  -61251.596514 eV
--- Hubbard shell moments (per corrected site; Tr N in electrons; μ in μ_B) ---
  shell 0 (Co): Tr N=7.1293  μ_S=(+2.0024, +2.0021, -0.0002)  μ_L=(+0.0709, +0.0733, +0.0047)  μ=(+2.0733, +2.0755, +0.0045)
  shell 1 (Co): Tr N=7.1303  μ_S=(+2.0023, +2.0020, +0.0006)  μ_L=(+0.0677, +0.0701, +0.0047)  μ=(+2.0700, +2.0722, +0.0053)
  shell 2 (Co): Tr N=7.1297  μ_S=(-2.0013, -2.0015, -0.0001)  μ_L=(-0.0647, -0.0659, +0.0013)  μ=(-2.0660, -2.0674, +0.0011)
  shell 3 (Mo): Tr N=3.7205  μ_S=(+1.2488, +1.2495, +0.0001)  μ_L=(-0.0902, -0.0908, +0.0035)  μ=(+1.1586, +1.1587, +0.0035)
  shell 4 (Mo): Tr N=3.7026  μ_S=(-1.2318, -1.2323, +0.0008)  μ_L=(+0.0646, +0.0729, -0.0131)  μ=(-1.1673, -1.1593, -0.0123)
  (the other shells' lines are left out)

Our DFT code, high-frequency dielectric response in HSE06, polymorph S52
The run left the spins that it started with, so it sets no share of exact exchange, and the final method is HSE06+D4.

On the structure relaxed in HSE06+D4, polymorph S52 (34 atoms, P1, 13.174 Å³ an atom). The gaps are between the points of a coarse k-mesh, and so are upper limits
method and order          E (eV)        gap (eV)  net moment (μB)  moments (μB)
HSE06+D4, lowest order    -61189.21389  1.804     5.0              Co +2.65,+2.64,-2.63 Mo +1.03,-1.10,-1.03,+1.04,+1.15
HSE06+D4, parallel spins  -61189.10364  1.819     19.0             Co +2.65,+2.65,+2.64 Mo +1.04,+1.14,+1.04,+1.07,+1.16

The lowest order's own cell after that relaxation, and its moments over 0.3 μB, polymorph S52
a =   4.9021  -5.8810   0.0307  (Å; length 7.656)
b =   4.9136   5.8905   0.0329  (Å; length 7.671)
c =   0.0340   0.0015   7.7532  (Å; length 7.753)
element  fractional position   moment (μB)
Co       0.6327 0.0858 0.3940  +2.65
Co       0.0846 0.6333 0.3983  +2.65
Co       0.5531 0.5531 0.9009  -2.63
Mo       0.6204 0.0710 0.8925  +1.03
Mo       0.1505 0.1510 0.4038  -1.10
Mo       0.0694 0.6204 0.8974  -1.03
Mo       0.1376 0.1379 0.9092  +1.04
Mo       0.5691 0.5702 0.4031  +1.15

### Limits

An order is the lowest only among the collinear ones that were tried, and on the one state of the open shells that they started from. Any temperature is for classical spins with fitted couplings. For an open f shell that isn't half filled, those leave out the shell's large anisotropy, and the temperature is no prediction.

## Charges and bonding of Co3Mo5F26 in polymorph S52

It is one ordered structure, in space group Cm.

Bader's analysis divides space at the surfaces across which the electron density has no gradient, so that each nucleus has a basin. The basins were found in the density of all electrons, rebuilt from the projector-augmented waves, with the weights of Yu and Trinkle in critic2. The smooth valence density was then added up in them, since a grid can't resolve the cusps at the nuclei.

The cell has 34 atoms, and these vectors in Å, which fix the axes x, y and z and all fractional coordinates: a₁ = (4.8278, -5.8505, 0.0286); a₂ = (4.8278, 5.8505, 0.0286); a₃ = (0.0288, 0.0000, 7.6702). The density is that of r²SCAN+rVV10 in VASP at 600 eV, on a 3×3×3 mesh of k-points, and is tabulated on a grid of 128×128×128 points. A Hubbard U − J of 2.5 eV on the d shell of Co and 1.3 eV on the d shell of Mo is added, as calculated in VASP for this composition (for Co chosen within the range tried to match HSE06's moment; for Mo chosen within the range tried to match half of HSE06's gap), and the structure is kept as it was relaxed, without a U and with the relaxation's own spins. The spins are in the lowest collinear order that was found for a cell of 34 atoms, with opposed sublattices.

```
       N       E                     dE             d eps       ncg     rms          rms(c)
DAV:   1     0.715620786899E+04    0.71562E+04   -0.16912E+05 18027   0.309E+03
DAV:   2     0.115028911376E+04   -0.60059E+04   -0.55585E+04 15858   0.137E+03
DAV:   3    -0.291856576161E+03   -0.14421E+04   -0.13570E+04 20688   0.694E+02
DAV:   4    -0.475293629162E+03   -0.18344E+03   -0.17430E+03 20823   0.278E+02
DAV:   5    -0.495745520425E+03   -0.20452E+02   -0.18891E+02 20499   0.709E+01
DAV:   6    -0.500194906826E+03   -0.44494E+01   -0.40778E+01 20823   0.323E+01    0.564E+01
DAV:   7    -0.354841714627E+03    0.14535E+03   -0.19662E+02 18240   0.161E+02    0.770E+01
DAV:   8    -0.326251491402E+03    0.28590E+02   -0.83566E+01 19230   0.203E+02    0.286E+01
DAV:   9    -0.330286049143E+03   -0.40346E+01   -0.42564E+01 19815   0.696E+01    0.522E+01
DAV:  10    -0.323563411069E+03    0.67226E+01   -0.28418E+01 20607   0.770E+01    0.288E+01
DAV:  11    -0.323623769228E+03   -0.60358E-01   -0.15910E+01 19698   0.366E+01    0.176E+01
DAV:  12    -0.325281828020E+03   -0.16581E+01   -0.21419E+00 20400   0.192E+01    0.136E+01
DAV:  13    -0.327099549670E+03   -0.18177E+01   -0.40002E+00 19860   0.194E+01    0.101E+01
DAV:  14    -0.327841806248E+03   -0.74226E+00   -0.86253E-01 20256   0.172E+01    0.704E+00
DAV:  15    -0.328196564774E+03   -0.35476E+00   -0.16126E+00 19311   0.245E+01    0.365E+00
DAV:  16    -0.328499514253E+03   -0.30295E+00   -0.59019E-01 19365   0.116E+01    0.199E+00
DAV:  17    -0.328549598449E+03   -0.50084E-01   -0.10062E-01 20310   0.383E+00    0.153E+00
DAV:  18    -0.328572567988E+03   -0.22970E-01   -0.30100E-02 19932   0.403E+00    0.957E-01
DAV:  19    -0.328581177058E+03   -0.86091E-02   -0.14092E-02 20580   0.234E+00    0.595E-01
DAV:  20    -0.328587324641E+03   -0.61476E-02   -0.69980E-03 20463   0.191E+00    0.359E-01
DAV:  21    -0.328591277867E+03   -0.39532E-02   -0.32205E-03 20580   0.125E+00    0.295E-01
DAV:  22    -0.328594646422E+03   -0.33686E-02   -0.11507E-03 19329   0.858E-01    0.277E-01
DAV:  23    -0.328598088365E+03   -0.34419E-02   -0.11425E-03 17250   0.822E-01    0.271E-01
DAV:  24    -0.328600107098E+03   -0.20187E-02   -0.43733E-04 13416   0.470E-01    0.269E-01
DAV:  25    -0.328600457113E+03   -0.35002E-03   -0.88853E-05 11454   0.111E-01    0.269E-01
DAV:  26    -0.328600348606E+03    0.10851E-03   -0.72851E-06  7683   0.564E-02    0.269E-01
DAV:  27    -0.328600077636E+03    0.27097E-03   -0.13970E-05  8043   0.628E-02    0.269E-01
DAV:  28    -0.328605463622E+03   -0.53860E-02   -0.15257E-03 14901   0.116E+00    0.267E-01
DAV:  29    -0.328624140820E+03   -0.18677E-01   -0.24682E-02 19797   0.432E+00    0.277E-01
DAV:  30    -0.328624212127E+03   -0.71307E-04   -0.37880E-03 19113   0.501E-01    0.258E-01
DAV:  31    -0.328635888769E+03   -0.11677E-01   -0.12389E-02 18816   0.300E+00    0.266E-01
DAV:  32    -0.328640057861E+03   -0.41691E-02   -0.39899E-03 18411   0.106E+00    0.243E-01
DAV:  33    -0.328649348634E+03   -0.92908E-02   -0.14183E-02 20058   0.336E+00    0.257E-01
DAV:  34    -0.328651896450E+03   -0.25478E-02   -0.12411E-02 20004   0.248E+00    0.320E-01
DAV:  35    -0.328652240017E+03   -0.34357E-03   -0.59229E-03 20238   0.202E+00    0.181E-01
DAV:  36    -0.328651686765E+03    0.55325E-03   -0.73557E-04 18474   0.288E-01    0.203E-01
DAV:  37    -0.328651112347E+03    0.57442E-03   -0.16609E-04 10230   0.296E-01    0.199E-01
DAV:  38    -0.328650662325E+03    0.45002E-03   -0.66472E-05  9447   0.159E-01    0.204E-01
DAV:  39    -0.328651955195E+03   -0.12929E-02   -0.20983E-04 10500   0.448E-01    0.194E-01
DAV:  40    -0.328655897052E+03   -0.39419E-02   -0.31421E-03 17268   0.154E+00    0.163E-01
DAV:  41    -0.328657898964E+03   -0.20019E-02   -0.20952E-03 16872   0.974E-01    0.165E-01
DAV:  42    -0.328660543311E+03   -0.26443E-02   -0.38913E-03 17781   0.174E+00    0.179E-01
DAV:  43    -0.328661742185E+03   -0.11989E-02   -0.82154E-04 14964   0.388E-01    0.135E-01
DAV:  44    -0.328663414639E+03   -0.16725E-02   -0.86512E-04 12849   0.782E-01    0.103E-01
DAV:  45    -0.328664638658E+03   -0.12240E-02   -0.10730E-03 15981   0.781E-01    0.103E-01
DAV:  46    -0.328665168940E+03   -0.53028E-03   -0.30899E-04 11328   0.299E-01    0.948E-02
DAV:  47    -0.328666585120E+03   -0.14162E-02   -0.19585E-03 16224   0.128E+00    0.119E-01
DAV:  48    -0.328666830197E+03   -0.24508E-03   -0.83370E-04 12840   0.606E-01    0.152E-01
DAV:  49    -0.328667281949E+03   -0.45175E-03   -0.18284E-04 11472   0.326E-01    0.122E-01
DAV:  50    -0.328667805714E+03   -0.52377E-03   -0.20950E-04 10320   0.364E-01    0.106E-01
DAV:  51    -0.328668456668E+03   -0.65095E-03   -0.47342E-04 12930   0.620E-01    0.116E-01
DAV:  52    -0.328669807068E+03   -0.13504E-02   -0.19647E-03 16098   0.117E+00    0.117E-01
DAV:  53    -0.328670472600E+03   -0.66553E-03   -0.62485E-04 13047   0.432E-01    0.952E-02
DAV:  54    -0.328670786523E+03   -0.31392E-03   -0.10985E-04  9276   0.243E-01    0.896E-02
DAV:  55    -0.328671314146E+03   -0.52762E-03   -0.25702E-04 11373   0.440E-01    0.796E-02
DAV:  56    -0.328672876624E+03   -0.15625E-02   -0.56712E-03 18015   0.212E+00    0.869E-02
DAV:  57    -0.328673531593E+03   -0.65497E-03   -0.11305E-03 13776   0.454E-01    0.651E-02
DAV:  58    -0.328673513673E+03    0.17920E-04   -0.99195E-05 10473   0.119E-01    0.626E-02
DAV:  59    -0.328673592880E+03   -0.79207E-04   -0.22486E-05  7611   0.131E-01    0.625E-02
DAV:  60    -0.328673743547E+03   -0.15067E-03   -0.58423E-04 11769   0.694E-01    0.974E-02
DAV:  61    -0.328674073556E+03   -0.33001E-03   -0.65280E-04 13866   0.582E-01    0.106E-01
DAV:  62    -0.328674672566E+03   -0.59901E-03   -0.82105E-04 14964   0.714E-01    0.810E-02
DAV:  63    -0.328674990684E+03   -0.31812E-03   -0.53986E-04 13992   0.484E-01    0.648E-02
DAV:  64    -0.328674575233E+03    0.41545E-03   -0.51889E-04 12219   0.700E-01    0.130E-01
DAV:  65    -0.328674586929E+03   -0.11696E-04   -0.12811E-04  9456   0.131E-01    0.127E-01
DAV:  66    -0.328674555153E+03    0.31777E-04   -0.44554E-05  7647   0.653E-02    0.130E-01
DAV:  67    -0.328674617124E+03   -0.61971E-04   -0.74762E-05  9510   0.266E-01    0.123E-01
DAV:  68    -0.328674805356E+03   -0.18823E-03   -0.15889E-05  7719   0.109E-01    0.107E-01
DAV:  69    -0.328674808402E+03   -0.30462E-05   -0.10085E-05  6324   0.470E-02
   1 F= -.32867481E+03 E0= -.32867481E+03  d E =-.619163E-42  mag=     4.9995
```

This is critic2's table, with the atoms in order of atomic number. Volumes are in bohr³, each of 0.14818 Å³. The last column has the valence electrons in each basin, and the columns cp, ncp and mult, which label the sites, aren't used. Nor are Pop and Lap, the sums of the whole density and its Laplacian, which the cusps spoil.

```
* Integrated atomic properties
# Integrable properties 1 to 4
# Id   cp   ncp   Name  Z   mult     Volume            Pop             Lap          electrons
  1    1    1      F    9   --   9.31704636E+01  9.66654163E+00  1.13750943E-01  7.69083658E+00
  2    2    2      F    9   --   9.13646479E+01  9.67592532E+00 -4.71487690E-01  7.69105165E+00
  3    3    3      F    9   --   1.00150376E+02  9.64742670E+00  3.14564270E-02  7.68675131E+00
  4    4    4      F    9   --   8.75772941E+01  9.73834564E+00  1.87087175E-01  7.68019845E+00
  5    5    4      F    9   --   8.75592385E+01  9.73784024E+00  1.67997845E-01  7.67969525E+00
  6    6    5      F    9   --   9.41430609E+01  9.74809099E+00  2.99210757E-01  7.69084872E+00
  7    7    2      F    9   --   9.13739726E+01  9.67655392E+00 -4.53596129E-01  7.69179389E+00
  8    8    6      F    9   --   9.13814923E+01  9.70894227E+00  2.55742004E-02  7.70559566E+00
  9    9    6      F    9   --   9.13889556E+01  9.70892920E+00  2.67304213E-02  7.70552683E+00
  10   10   1      F    9   --   9.31772899E+01  9.66653372E+00  1.19917457E-01  7.69085322E+00
  11   11   7      F    9   --   9.95516694E+01  9.69782180E+00 -2.22720786E-01  7.72565321E+00
  12   12   3      F    9   --   1.00169936E+02  9.64794689E+00  2.70355138E-02  7.68719948E+00
  13   13   8      F    9   --   1.00583593E+02  9.68956879E+00 -1.42693744E-01  7.68523746E+00
  14   14   9      F    9   --   8.33087666E+01  9.76669393E+00 -8.77909583E-02  7.65380260E+00
  15   15   10     F    9   --   9.17414889E+01  9.71884335E+00 -1.92597890E-01  7.70129063E+00
  16   16   10     F    9   --   9.17328694E+01  9.71883583E+00 -1.97213736E-01  7.70125248E+00
  17   17   8      F    9   --   1.00576035E+02  9.68954070E+00 -1.40593656E-01  7.68530568E+00
  18   18   11     F    9   --   9.25157212E+01  9.62272702E+00 -4.85492751E-02  7.66516642E+00
  19   19   11     F    9   --   9.25243657E+01  9.62281739E+00 -5.52668425E-02  7.66536534E+00
  20   20   12     F    9   --   9.39074538E+01  9.68510768E+00  1.39825865E-01  7.69964610E+00
  21   21   12     F    9   --   9.39031983E+01  9.68512544E+00  1.33592956E-01  7.69965490E+00
  22   22   13     F    9   --   8.37755319E+01  9.65210938E+00  5.52556717E-01  7.68238406E+00
  23   23   13     F    9   --   8.37794856E+01  9.65274230E+00  5.62805353E-01  7.68303556E+00
  24   24   14     F    9   --   9.15235206E+01  9.65030757E+00  1.09684036E+00  7.69550382E+00
  25   25   15     F    9   --   9.26674807E+01  9.65985736E+00  5.24104597E-01  7.71757654E+00
  26   26   16     F    9   --   7.97122024E+01  9.63430195E+00  1.17016523E-01  7.69141982E+00
  27   27   17     Co   27  --   6.18761595E+01  2.47306745E+01  2.13286237E-01  1.53941281E+01
  28   28   17     Co   27  --   6.18685245E+01  2.47309994E+01  2.21369932E-01  1.53939903E+01
  29   29   18     Co   27  --   5.95975994E+01  2.57003131E+01 -8.99098020E-03  1.53818673E+01
  30   30   19     Mo   42  --   7.06565041E+01  3.78894158E+01  4.34883224E-02  1.13790783E+01
  31   31   20     Mo   42  --   7.00421597E+01  3.86591043E+01 -5.29466270E-01  1.13715010E+01
  32   32   19     Mo   42  --   7.06736750E+01  3.78918115E+01  2.68479497E-02  1.13814218E+01
  33   33   21     Mo   42  --   6.77394333E+01  4.17181867E+01 -1.68933045E+00  1.13827404E+01
  34   34   22     Mo   42  --   6.82314025E+01  3.84261507E+01 -3.90197143E-01  1.13626237E+01
------------------------------------------------------------------------------------------------
  Sum                            2.92394557E+03  5.21516133E+02  1.55242486E-12  3.02999996E+02
```

critic2 took 4.4 s, reading the grids included, with 16 threads (AMD EPYC).

The basins hold 303.000 of the cell's 303 valence electrons, and fill 433.28 of its 433.28 Å³. An atom's charge is the valence count that the calculation gives it, less the electrons N in its basin. Its radius is that of a sphere of the basin's volume.

The moments are sums of VASP's spin density in soft-edged spheres round the atoms, as large as can be without overlapping (radii Co 0.89 Å, Mo 0.86 Å). They miss the spin between the spheres, so they can lie below VASP's projected moments.

| Site | Atoms | Fractional position | Valence | N | Charge (e) | Volume (Å³) | Radius (Å) | Moment in a sphere (μB) |
| --- | --- | --- | --- | --- | --- | --- | --- | --- |
| Co1 | 2 | 0.634 0.091 0.396 | 17 | 15.394 | +1.606 | 9.17 | 1.30 | +2.63, +2.63 |
| Co2 | 1 | 0.553 0.553 0.899 | 17 | 15.382 | +1.618 | 8.83 | 1.28 | -2.63 |
| Mo1 | 2 | 0.615 0.069 0.894 | 14 | 11.380 | +2.620 | 10.47 | 1.36 | +1.05, -1.04 |
| Mo2 | 1 | 0.151 0.151 0.405 | 14 | 11.371 | +2.629 | 10.38 | 1.35 | -1.03 |
| Mo3 | 1 | 0.131 0.131 0.913 | 14 | 11.383 | +2.617 | 10.04 | 1.34 | +1.05 |
| Mo4 | 1 | 0.577 0.577 0.404 | 14 | 11.363 | +2.637 | 10.11 | 1.34 | +1.06 |
| F1 | 2 | 0.105 0.894 0.469 | 7 | 7.691 | -0.691 | 13.81 | 1.49 | 0.00, 0.00 |
| F2 | 2 | 0.629 0.318 0.829 | 7 | 7.691 | -0.691 | 13.54 | 1.48 | +0.01, -0.05 |
| F3 | 2 | 0.681 0.146 0.129 | 7 | 7.687 | -0.687 | 14.84 | 1.52 | +0.05, -0.01 |
| F4 | 2 | 0.078 0.875 0.826 | 7 | 7.680 | -0.680 | 12.98 | 1.46 | -0.02, +0.04 |
| F5 | 1 | 0.062 0.062 0.162 | 7 | 7.691 | -0.691 | 13.95 | 1.49 | +0.03 |
| F6 | 2 | 0.672 0.350 0.450 | 7 | 7.706 | -0.706 | 13.54 | 1.48 | +0.04, +0.04 |
| F7 | 1 | 0.629 0.629 0.657 | 7 | 7.726 | -0.726 | 14.75 | 1.52 | +0.02 |
| F8 | 2 | 0.016 0.554 0.653 | 7 | 7.685 | -0.685 | 14.90 | 1.53 | -0.01, +0.04 |
| F9 | 1 | 0.322 0.322 0.977 | 7 | 7.654 | -0.654 | 12.35 | 1.43 | +0.02 |
| F10 | 2 | 0.374 0.068 0.326 | 7 | 7.701 | -0.701 | 13.59 | 1.48 | 0.00, 0.00 |
| F11 | 2 | 0.605 0.825 0.959 | 7 | 7.665 | -0.665 | 13.71 | 1.48 | +0.01, -0.04 |
| F12 | 2 | 0.837 0.632 0.340 | 7 | 7.700 | -0.700 | 13.92 | 1.49 | +0.04, +0.04 |
| F13 | 2 | 0.349 0.016 0.957 | 7 | 7.683 | -0.683 | 12.41 | 1.44 | +0.04, -0.02 |
| F14 | 1 | 0.200 0.200 0.666 | 7 | 7.696 | -0.696 | 13.56 | 1.48 | +0.02 |
| F15 | 1 | 0.527 0.527 0.153 | 7 | 7.718 | -0.718 | 13.73 | 1.49 | +0.03 |
| F16 | 1 | 0.363 0.363 0.434 | 7 | 7.691 | -0.691 | 11.81 | 1.41 | 0.00 |

For an error bar the charges were found again in r²SCAN+U with lighter settings: 500 eV, a 2×2×2 mesh, a grid of 108×108×108 points and no rVV10.

```
* Integrated atomic properties
# Integrable properties 1 to 4
# Id   cp   ncp   Name  Z   mult     Volume            Pop             Lap          electrons
  1    1    1      F    9   --   9.29338863E+01  9.60421417E+00 -4.92868934E-01  7.69062873E+00
  2    2    2      F    9   --   9.12757918E+01  9.63088966E+00  3.83713216E-02  7.69113578E+00
  3    3    3      F    9   --   1.00466475E+02  9.66763613E+00  4.36644959E-02  7.68780699E+00
  4    4    4      F    9   --   8.76841613E+01  9.61056133E+00  1.28210575E-01  7.68172200E+00
  5    5    4      F    9   --   8.76654772E+01  9.61004642E+00  1.16707332E-01  7.68125770E+00
  6    6    5      F    9   --   9.42406605E+01  9.63448799E+00  7.57493943E-04  7.69254744E+00
  7    7    2      F    9   --   9.12858082E+01  9.63159966E+00  3.21885927E-02  7.69174016E+00
  8    8    6      F    9   --   9.13043427E+01  9.63609619E+00  3.87730176E-01  7.70620125E+00
  9    9    6      F    9   --   9.13092352E+01  9.63607798E+00  3.87703992E-01  7.70612728E+00
  10   10   1      F    9   --   9.29434996E+01  9.60420991E+00 -4.91918926E-01  7.69064118E+00
  11   11   7      F    9   --   9.94774861E+01  1.02108375E+01  7.26881138E-01  7.72630881E+00
  12   12   3      F    9   --   1.00479663E+02  9.66800369E+00  4.41951855E-02  7.68802895E+00
  13   13   8      F    9   --   1.00820585E+02  9.64772387E+00 -1.65756918E-01  7.68595255E+00
  14   14   9      F    9   --   8.30046281E+01  9.58876917E+00  2.08976219E-02  7.65281807E+00
  15   15   10     F    9   --   9.16007835E+01  9.64665499E+00  6.55178235E-02  7.70186337E+00
  16   16   10     F    9   --   9.15937970E+01  9.64665023E+00  6.41519202E-02  7.70182822E+00
  17   17   8      F    9   --   1.00819066E+02  9.64785743E+00 -1.64888560E-01  7.68621878E+00
  18   18   11     F    9   --   9.24410572E+01  9.60534684E+00  3.16904292E-01  7.66486595E+00
  19   19   11     F    9   --   9.24518558E+01  9.60551473E+00  3.20329483E-01  7.66493522E+00
  20   20   12     F    9   --   9.39226326E+01  9.65215034E+00  9.28493176E-02  7.70006310E+00
  21   21   12     F    9   --   9.39194066E+01  9.65217374E+00  9.59925440E-02  7.70013664E+00
  22   22   13     F    9   --   8.37068428E+01  9.63184044E+00 -3.05419226E-01  7.68344556E+00
  23   23   13     F    9   --   8.37116779E+01  9.63251872E+00 -3.07249649E-01  7.68408603E+00
  24   24   14     F    9   --   9.17550856E+01  9.65206083E+00 -3.79998997E-01  7.69709472E+00
  25   25   15     F    9   --   9.27098029E+01  9.72472643E+00 -4.69159123E-01  7.71796115E+00
  26   26   16     F    9   --   7.96127152E+01  9.79347747E+00  7.63731366E-02  7.69321803E+00
  27   27   17     Co   27  --   6.18725240E+01  2.44087169E+01 -1.14596082E-01  1.53918840E+01
  28   28   17     Co   27  --   6.18791064E+01  2.44091458E+01 -1.09029144E-01  1.53924465E+01
  29   29   18     Co   27  --   5.94387257E+01  2.49202653E+01 -3.51161894E-01  1.53777774E+01
  30   30   19     Mo   42  --   7.07073497E+01  3.76563013E+01  3.78291000E-02  1.13798381E+01
  31   31   20     Mo   42  --   7.01135560E+01  3.80267804E+01  1.18540524E+00  1.13683552E+01
  32   32   19     Mo   42  --   7.07251324E+01  3.76588022E+01  2.34185296E-02  1.13823002E+01
  33   33   21     Mo   42  --   6.77104343E+01  3.81393473E+01 -1.42195030E-01  1.13788168E+01
  34   34   22     Mo   42  --   6.82231309E+01  3.77603801E+01 -6.93844025E-01  1.13597175E+01
  35    --   --    ??   --  --   1.39185297E-01  2.41908597E-04 -1.79928068E-02  2.42093784E-04
------------------------------------------------------------------------------------------------
  Sum                            2.92394557E+03  5.14252107E+02 -3.44441489E-12  3.03000012E+02
```

critic2 took 3.0 s, reading the grids included, with 16 threads (Intel(R) Xeon(R) Processor).

Then they were found with those settings in the hybrid HSE06, with no U.

```
       N       E                     dE             d eps       ncg     rms          rms(c)
DAV:   1    -0.265121769015E+03   -0.26512E+03   -0.39442E+00  9855   0.171E+01    0.196E+00
DAV:   2    -0.265168248385E+03   -0.46479E-01   -0.29764E-01 11310   0.480E+00    0.107E+00
DAV:   3    -0.265163851013E+03    0.43974E-02   -0.15214E-02 10065   0.176E+00    0.796E-01
DAV:   4    -0.265162007717E+03    0.18433E-02   -0.46685E-03  6705   0.882E-01    0.594E-01
DAV:   5    -0.265161212680E+03    0.79504E-03   -0.20509E-03  4755   0.554E-01    0.437E-01
DAV:   6    -0.265160857456E+03    0.35522E-03   -0.13242E-03  4365   0.494E-01    0.327E-01
DAV:   7    -0.265160670556E+03    0.18690E-03   -0.70346E-04  3765   0.437E-01    0.244E-01
DAV:   8    -0.265160589909E+03    0.80647E-04   -0.59787E-04  3540   0.416E-01    0.183E-01
DAV:   9    -0.265160575057E+03    0.14852E-04   -0.54623E-04  3360   0.386E-01    0.137E-01
DAV:  10    -0.265160598642E+03   -0.23585E-04   -0.50858E-04  3360   0.368E-01    0.103E-01
DAV:  11    -0.265160633181E+03   -0.34539E-04   -0.38646E-04  3390   0.342E-01    0.781E-02
DAV:  12    -0.265160672773E+03   -0.39592E-04   -0.33280E-04  3315   0.313E-01    0.612E-02
DAV:  13    -0.265160710866E+03   -0.38094E-04   -0.27485E-04  3330   0.291E-01    0.498E-02
DAV:  14    -0.265160744461E+03   -0.33594E-04   -0.22460E-04  3300   0.266E-01
   1 F= -.26516074E+03 E0= -.26516074E+03  d E =-.484196E-30  mag=     5.0000
```

```
* Integrated atomic properties
# Integrable properties 1 to 4
# Id   cp   ncp   Name  Z   mult     Volume            Pop             Lap          electrons
  1    1    1      F    9   --   9.29804507E+01  9.61117179E+00 -4.66382735E-01  7.69743886E+00
  2    2    2      F    9   --   9.13941499E+01  9.63870012E+00  3.12099312E-02  7.69893475E+00
  3    3    3      F    9   --   1.00670588E+02  9.67528466E+00  4.09271667E-02  7.69543881E+00
  4    4    4      F    9   --   8.76999797E+01  9.61611469E+00  1.16525592E-01  7.68744921E+00
  5    5    4      F    9   --   8.76829045E+01  9.61573988E+00  1.06784059E-01  7.68706164E+00
  6    6    5      F    9   --   9.44066192E+01  9.63969941E+00 -5.20015917E-03  7.69785123E+00
  7    7    2      F    9   --   9.14015344E+01  9.63917933E+00  2.68736936E-02  7.69944034E+00
  8    8    6      F    9   --   9.13156969E+01  9.64325295E+00  3.80076013E-01  7.71314264E+00
  9    9    6      F    9   --   9.13206824E+01  9.64323702E+00  3.80184404E-01  7.71312125E+00
  10   10   1      F    9   --   9.29897823E+01  9.61118966E+00 -4.65633408E-01  7.69744575E+00
  11   11   7      F    9   --   9.95825677E+01  1.02167286E+01  6.99824807E-01  7.73223756E+00
  12   12   3      F    9   --   1.00679519E+02  9.67554541E+00  4.01954159E-02  7.69571512E+00
  13   13   8      F    9   --   1.01021788E+02  9.65537891E+00 -1.56943336E-01  7.69372745E+00
  14   14   9      F    9   --   8.30847261E+01  9.59522141E+00  1.84494353E-02  7.65939200E+00
  15   15   10     F    9   --   9.16962812E+01  9.65389393E+00  8.50925031E-02  7.70896544E+00
  16   16   10     F    9   --   9.16886880E+01  9.65387964E+00  8.29516388E-02  7.70896178E+00
  17   17   8      F    9   --   1.01021343E+02  9.65552727E+00 -1.56525749E-01  7.69386406E+00
  18   18   11     F    9   --   9.25461980E+01  9.61300859E+00  3.16191994E-01  7.67250658E+00
  19   19   11     F    9   --   9.25509129E+01  9.61293577E+00  3.18367840E-01  7.67245570E+00
  20   20   12     F    9   --   9.39010555E+01  9.65893368E+00  8.15041703E-02  7.70662390E+00
  21   21   12     F    9   --   9.38968128E+01  9.65895066E+00  8.38915396E-02  7.70664339E+00
  22   22   13     F    9   --   8.37096606E+01  9.63727453E+00 -2.88857103E-01  7.68899608E+00
  23   23   13     F    9   --   8.37137865E+01  9.63783788E+00 -2.90688286E-01  7.68957024E+00
  24   24   14     F    9   --   9.18736535E+01  9.65737098E+00 -3.72402476E-01  7.70253446E+00
  25   25   15     F    9   --   9.27308596E+01  9.73068559E+00 -4.57360068E-01  7.72380404E+00
  26   26   16     F    9   --   7.96374320E+01  9.79944607E+00  7.74101941E-02  7.69911122E+00
  27   27   17     Co   27  --   6.17531052E+01  2.43993556E+01 -1.15342867E-01  1.53822380E+01
  28   28   17     Co   27  --   6.17647835E+01  2.44001955E+01 -1.10437328E-01  1.53830832E+01
  29   29   18     Co   27  --   5.93836646E+01  2.49118064E+01 -3.32933568E-01  1.53697431E+01
  30   30   19     Mo   42  --   7.03183740E+01  3.76258195E+01  2.99138690E-02  1.13493041E+01
  31   31   20     Mo   42  --   6.97498525E+01  3.79983360E+01  1.09178045E+00  1.13399499E+01
  32   32   19     Mo   42  --   7.03294083E+01  3.76273891E+01  2.05251586E-02  1.13508678E+01
  33   33   21     Mo   42  --   6.74102310E+01  3.81097780E+01 -1.42925743E-01  1.13493561E+01
  34   34   22     Mo   42  --   6.79063548E+01  3.77335663E+01 -6.46345556E-01  1.13328207E+01
  35    --   --    ??   --  --   1.32121176E-01  2.14571133E-04 -2.07014966E-02  2.15027555E-04
------------------------------------------------------------------------------------------------
  Sum                            2.92394557E+03  5.14252649E+02 -2.36780040E-12  3.03000011E+02
```

The error bar is the root of the sum of the squares of the two changes in each element's mean. It covers the settings and the choice between these two functionals, and not the choice of how to divide space.

| Element | First run (e) | Lighter settings (e) | HSE06 (e) | ± |
| --- | --- | --- | --- | --- |
| Co | +1.610 | +1.613 | +1.622 | 0.009 |
| Mo | +2.625 | +2.626 | +2.656 | 0.029 |
| F | -0.690 | -0.691 | -0.698 | 0.007 |

Hirshfeld's rule divides space otherwise. It shares the density at each point among the atoms in proportion to their free, neutral densities, and usually gives smaller charges. Here it was applied to the smooth valence density of the first run.

```
* Integrated atomic properties
# Integrable properties 1 to 4
# Id   cp   ncp   Name  Z   mult     Volume            Pop             Lap          electrons
  1    1    1      F    9   --   6.49213830E+01  9.18710022E+00 -2.00555103E+00  7.21158242E+00
  2    2    2      F    9   --   6.35935255E+01  9.17983948E+00 -2.07326268E+00  7.19499599E+00
  3    3    3      F    9   --   6.78813532E+01  9.15419610E+00 -2.06032976E+00  7.19335787E+00
  4    4    4      F    9   --   6.20793449E+01  9.26039316E+00 -2.08007988E+00  7.20141022E+00
  5    5    4      F    9   --   6.20793449E+01  9.26014134E+00 -2.07903653E+00  7.20116138E+00
  6    6    5      F    9   --   6.52606407E+01  9.25959911E+00 -2.10478101E+00  7.20154983E+00
  7    7    2      F    9   --   6.35935255E+01  9.18045556E+00 -2.07370402E+00  7.19571673E+00
  8    8    6      F    9   --   6.40466892E+01  9.22211394E+00 -2.00642839E+00  7.21932572E+00
  9    9    6      F    9   --   6.40466892E+01  9.22212498E+00 -2.00628084E+00  7.21932120E+00
  10   10   1      F    9   --   6.49213830E+01  9.18700752E+00 -2.00594219E+00  7.21148729E+00
  11   11   7      F    9   --   6.69863244E+01  9.20562690E+00 -2.01842335E+00  7.23394148E+00
  12   12   3      F    9   --   6.78813532E+01  9.15439525E+00 -2.06116221E+00  7.19350426E+00
  13   13   8      F    9   --   6.80619064E+01  9.19541810E+00 -2.06498727E+00  7.19093319E+00
  14   14   9      F    9   --   6.06211228E+01  9.31598049E+00 -1.96413897E+00  7.20254429E+00
  15   15   10     F    9   --   6.40196886E+01  9.23361425E+00 -2.01188251E+00  7.21637995E+00
  16   16   10     F    9   --   6.40196886E+01  9.23372809E+00 -2.01141452E+00  7.21648361E+00
  17   17   8      F    9   --   6.80619064E+01  9.19558324E+00 -2.06472039E+00  7.19117313E+00
  18   18   11     F    9   --   6.45456085E+01  9.14001222E+00 -2.04043488E+00  7.18216773E+00
  19   19   11     F    9   --   6.45456085E+01  9.14025408E+00 -2.04010568E+00  7.18251188E+00
  20   20   12     F    9   --   6.50765787E+01  9.20086650E+00 -2.01279047E+00  7.21593953E+00
  21   21   12     F    9   --   6.50765787E+01  9.20086710E+00 -2.01291468E+00  7.21589331E+00
  22   22   13     F    9   --   6.08951926E+01  9.17220010E+00 -2.07534801E+00  7.20169275E+00
  23   23   13     F    9   --   6.08951926E+01  9.17270495E+00 -2.07588364E+00  7.20220951E+00
  24   24   14     F    9   --   6.29180010E+01  9.16174474E+00 -2.10247752E+00  7.20611372E+00
  25   25   15     F    9   --   6.33726524E+01  9.16711791E+00 -2.03335718E+00  7.22537070E+00
  26   26   16     F    9   --   5.79565946E+01  9.17192707E+00 -2.03705937E+00  7.22841721E+00
  27   27   17     Co   27  --   1.42661882E+02  2.59505182E+01  5.04339531E+00  1.66083944E+01
  28   28   17     Co   27  --   1.42661882E+02  2.59508480E+01  5.04305996E+00  1.66082035E+01
  29   29   18     Co   27  --   1.32080639E+02  2.69490832E+01  5.22898877E+00  1.66246669E+01
  30   30   19     Mo   42  --   1.74814334E+02  3.96557641E+01  7.45904435E+00  1.31499142E+01
  31   31   20     Mo   42  --   1.63340391E+02  4.04437813E+01  7.59379846E+00  1.31599093E+01
  32   32   19     Mo   42  --   1.74814334E+02  3.96574810E+01  7.45780541E+00  1.31515840E+01
  33   33   21     Mo   42  --   1.57927347E+02  4.34986398E+01  7.59547232E+00  1.31667363E+01
  34   34   22     Mo   42  --   1.68286882E+02  4.02350049E+01  7.70093239E+00  1.31754029E+01
------------------------------------------------------------------------------------------------
  Sum                            2.92394557E+03  5.21516133E+02 -2.79731793E-11  3.02999996E+02
```

critic2 took 6.6 s, reading the grids included, with 16 threads (AMD EPYC).

| Element | Valence | Mean N | Hirshfeld charge (e) | Bader charge (e) |
| --- | --- | --- | --- | --- |
| Co | 17 | 16.614 | +0.386 | +1.610 |
| Mo | 14 | 13.161 | +0.839 | +2.625 |
| F | 7 | 7.206 | -0.206 | -0.690 |

The nominal charges are oxidation states that were assumed with the composition, and not calculated, so they need not be this structure's. Against them the mean Bader charges are Co +1.61 for +2 (80%), Mo +2.62 for +4 (66%) and F -0.69 for -1 (69%).

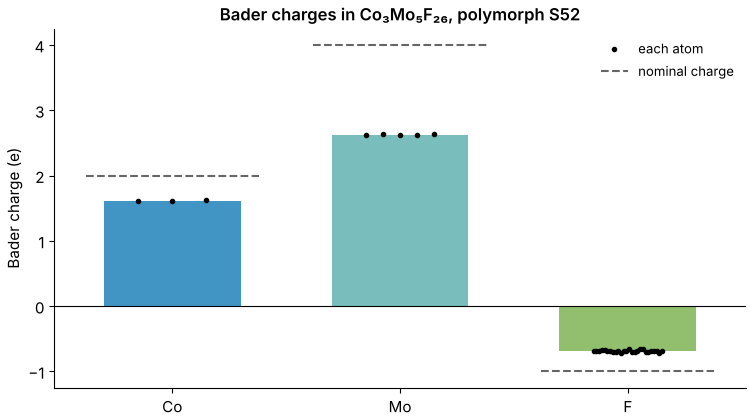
The Bader charge of each atom (dots) and each element's mean (bars), with the assumed nominal charges (dashed).

Neighbours are pairs with no third atom in the sphere that they span, and within 1.2 times either atom's nearest distance, with each distance scaled by the two covalent radii. A contact with under a fifth of the density of the densest one between the same elements is left out, as is one whose line dips twice. Along each pair's straight line the density of all electrons was interpolated, and its least value found. That lies close to the bond critical point of an unbent bond. It is low where closed shells touch, and higher where electrons are shared. Its place divides the distance into two radii.

| Pair | Distance (Å) | In the cell | Least density (e/Å³) | First radius (Å) | Second radius (Å) |
| --- | --- | --- | --- | --- | --- |
| Mo1–F11 | 1.898 | 2 | 0.920 | 0.99 | 0.91 |
| Mo3–F9 | 1.905 | 1 | 0.937 | 0.99 | 0.91 |
| Mo1–F8 | 1.933 | 2 | 0.841 | 1.01 | 0.93 |
| Mo1–F3 | 1.934 | 2 | 0.837 | 1.01 | 0.93 |
| Mo1–F2 | 1.936 | 2 | 0.830 | 1.01 | 0.93 |
| Mo2–F1 | 1.973 | 2 | 0.766 | 1.03 | 0.95 |
| Mo4–F15 | 1.984 | 1 | 0.698 | 1.03 | 0.95 |
| Mo4–F12 | 1.998 | 2 | 0.706 | 1.04 | 0.96 |
| Mo3–F14 | 2.000 | 1 | 0.664 | 1.04 | 0.96 |
| Mo2–F10 | 2.001 | 2 | 0.716 | 1.04 | 0.96 |
| Mo3–F5 | 2.014 | 1 | 0.645 | 1.05 | 0.97 |
| Mo4–F7 | 2.015 | 1 | 0.651 | 1.05 | 0.97 |
| Mo4–F6 | 2.018 | 2 | 0.674 | 1.05 | 0.97 |
| Mo1–F4 | 2.026 | 2 | 0.611 | 1.05 | 0.97 |
| Mo3–F4 | 2.029 | 2 | 0.640 | 1.06 | 0.97 |
| Mo1–F13 | 2.034 | 2 | 0.603 | 1.06 | 0.98 |
| Mo3–F13 | 2.037 | 2 | 0.632 | 1.06 | 0.98 |
| Mo2–F5 | 2.056 | 1 | 0.576 | 1.07 | 0.99 |
| Mo2–F16 | 2.062 | 1 | 0.584 | 1.07 | 0.99 |
| Mo2–F14 | 2.067 | 1 | 0.544 | 1.07 | 0.99 |
| Mo4–F16 | 2.075 | 1 | 0.543 | 1.08 | 1.00 |
| Co2–F15 | 1.958 | 1 | 0.499 | 0.96 | 1.00 |
| Co1–F12 | 1.973 | 2 | 0.485 | 0.97 | 1.01 |
| Co1–F6 | 1.977 | 2 | 0.489 | 0.97 | 1.01 |
| Co2–F7 | 1.995 | 1 | 0.468 | 0.98 | 1.02 |
| Co1–F10 | 2.022 | 2 | 0.431 | 0.99 | 1.03 |
| Co1–F1 | 2.038 | 2 | 0.406 | 1.00 | 1.04 |
| Co2–F2 | 2.046 | 2 | 0.393 | 1.00 | 1.04 |
| Co2–F11 | 2.085 | 2 | 0.359 | 1.02 | 1.06 |
| Co1–F8 | 2.103 | 2 | 0.342 | 1.03 | 1.07 |
| Co1–F3 | 2.105 | 2 | 0.334 | 1.03 | 1.07 |
| Co2–F9 | 2.303 | 1 | 0.195 | 1.13 | 1.17 |

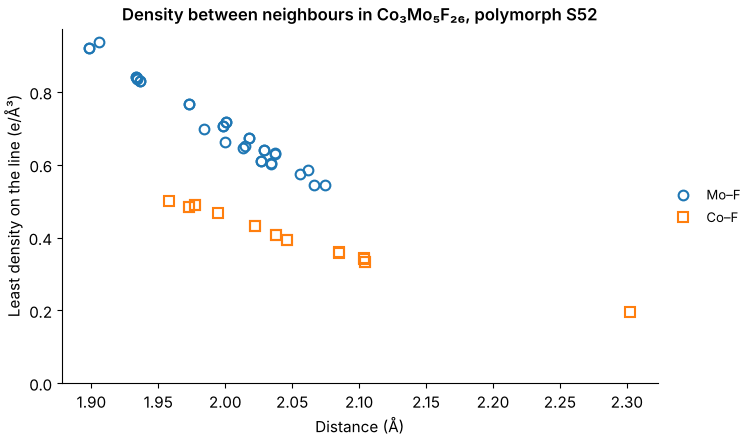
The least electron density on the straight line between each pair of neighbours, against their distance.

This is the density in e/Å³ along the densest contact of each pair of elements, against the share of the way from the first atom to the second.

| Share | Mo–F, 1.91 Å | Co–F, 1.96 Å |
| --- | --- | --- |
| 0.15 | 48 | 27.9 |
| 0.20 | 12.9 | 16.1 |
| 0.25 | 7.15 | 7.75 |
| 0.30 | 4.77 | 3.51 |
| 0.35 | 2.99 | 1.64 |
| 0.40 | 1.83 | 0.853 |
| 0.45 | 1.21 | 0.557 |
| 0.50 | 0.963 | 0.502 |
| 0.55 | 0.968 | 0.6 |
| 0.60 | 1.21 | 0.862 |
| 0.65 | 1.71 | 1.36 |
| 0.70 | 2.6 | 2.23 |
| 0.75 | 4.07 | 3.71 |
| 0.80 | 6.38 | 6.11 |
| 0.85 | 9.54 | 9.49 |

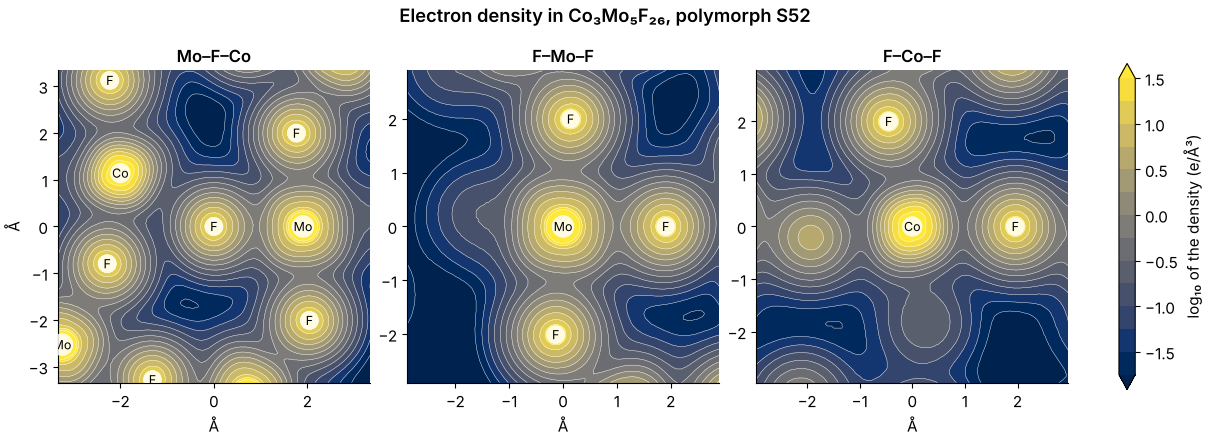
The density of all electrons in planes through Mo–F–Co, F–Mo–F and F–Co–F, with contours a quarter of a decade apart. Atoms within 0.35 Å of a plane are labelled.

The electron localisation function, ELF, is near 1 where electrons pair, 0.5 in a uniform gas, and near 0 between closed shells. It was found from the smooth valence orbitals, as the mean of the two spins', on a grid of 48×48×48 points, so it is only qualitative near a nucleus, and means nothing inside the cores. These are its values along the same lines.

| Share | Mo–F | Co–F |
| --- | --- | --- |
| 0.25 | 0.78 | 0.49 |
| 0.30 | 0.75 | 0.34 |
| 0.35 | 0.65 | 0.20 |
| 0.40 | 0.47 | 0.11 |
| 0.45 | 0.28 | 0.06 |
| 0.50 | 0.21 | 0.12 |
| 0.55 | 0.31 | 0.31 |
| 0.60 | 0.54 | 0.56 |
| 0.65 | 0.73 | 0.76 |
| 0.70 | 0.80 | 0.82 |
| 0.75 | 0.79 | 0.81 |

| Pair | Mean ELF where the density is least |
| --- | --- |
| Mo–F | 0.16 |
| Co–F | 0.08 |

Its maxima above 0.6 that lie over 0.45 Å from every nucleus mark bonding pairs, lone pairs, or the closed outer shell of an anion or a cation. One this close to a heavy atom can lie inside its core. In a void with almost no density the function is unreliable. Those over 0.5 Å beyond the nearest atom's covalent radius aren't listed. This is the highest beside each site.

| Nearest site | ELF | Fractional position | Distance (Å) | Next nearest | Its distance (Å) |
| --- | --- | --- | --- | --- | --- |
| Mo2 | 0.87 | 0.083 0.146 0.375 | 0.56 | F1 | 1.58 |
| Mo4 | 0.87 | 0.542 0.542 0.458 | 0.54 | F16 | 1.74 |
| Mo3 | 0.86 | 0.188 0.125 0.875 | 0.53 | F14 | 1.69 |
| F13 | 0.86 | 0.958 0.333 0.000 | 0.54 | Mo1 | 2.28 |
| F10 | 0.86 | 0.000 0.354 0.292 | 0.58 | Co1 | 2.25 |
| F14 | 0.86 | 0.229 0.271 0.667 | 0.54 | F16 | 2.10 |
| F4 | 0.86 | 0.042 0.875 0.771 | 0.51 | F4 | 2.21 |
| F6 | 0.86 | 0.375 0.729 0.500 | 0.59 | Mo4 | 2.21 |
| Mo1 | 0.86 | 0.062 0.583 0.958 | 0.54 | F3 | 1.58 |
| F8 | 0.86 | 0.000 0.479 0.646 | 0.56 | Mo1 | 2.19 |
| F2 | 0.86 | 0.688 0.354 0.792 | 0.55 | Co2 | 2.14 |
| F12 | 0.86 | 0.646 0.833 0.271 | 0.54 | Mo4 | 2.17 |
| F5 | 0.86 | 0.021 0.000 0.167 | 0.52 | Mo3 | 2.26 |
| F3 | 0.86 | 0.188 0.750 0.125 | 0.56 | Mo1 | 2.17 |
| F1 | 0.86 | 0.062 0.896 0.521 | 0.51 | Mo2 | 2.11 |
| F9 | 0.85 | 0.354 0.312 0.042 | 0.57 | F15 | 2.08 |
| F16 | 0.85 | 0.312 0.396 0.458 | 0.53 | F6 | 2.06 |
| F11 | 0.85 | 0.812 0.667 0.979 | 0.52 | Co2 | 2.09 |
| F7 | 0.85 | 0.688 0.688 0.667 | 0.57 | Co2 | 2.20 |
| F15 | 0.85 | 0.500 0.458 0.146 | 0.53 | F9 | 2.02 |

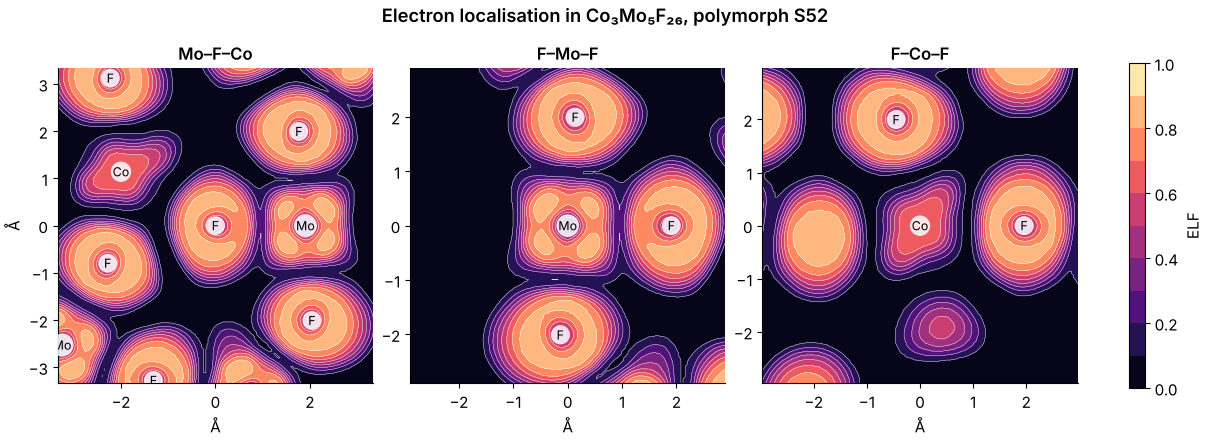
The electron localisation function of the valence electrons in planes through Mo–F–Co, F–Mo–F and F–Co–F. Atoms within 0.35 Å of a plane are labelled, and values inside their cores mean nothing. Any specks or ragged edges where the density is low are numerical noise.

VASP averages an electron's electrostatic energy in the smooth density over a small sphere round each nucleus. Between atoms of one element, a lower energy tends to bind the core electrons more tightly. It isn't a core level, which also feels exchange and correlation, and the true shape of the atom's own shells inside its sphere. So calculated core levels can split by more or less. These are VASP's values in eV, with the atoms in order of atomic number.

```
 average (electrostatic) potential at core
       1-119.6435       2-120.2544       3-120.2296       4-120.8618       5-120.8656
       6-120.8081       7-120.2382       8-119.3235       9-119.3214      10-119.6470
      11-119.1900      12-120.2270      13-120.2429      14-120.1418      15-119.6030
      16-119.5982      17-120.2389      18-120.3440      19-120.3333      20-119.3275
      21-119.3310      22-120.8433      23-120.8330      24-120.7810      25-119.3046
      26-119.8369      27 -92.9799      28 -92.9728      29 -93.1060      30-112.4831
      31-112.4467      32-112.4548      33-112.8554      34-111.8113
```

| Site | Energy at the core (eV) | Below the element's mean (eV) | Madelung potential of the Bader charges (V) | Of the nominal charges (V) |
| --- | --- | --- | --- | --- |
| Co1 | -92.976 | -0.04 | -17.95 | -24.01 |
| Co2 | -93.106 | +0.09 | -17.99 | -24.08 |
| Mo1 | -112.469 | +0.06 | -24.33 | -36.66 |
| Mo2 | -112.447 | +0.04 | -24.85 | -36.98 |
| Mo3 | -112.855 | +0.45 | -23.54 | -34.95 |
| Mo4 | -111.811 | -0.60 | -26.13 | -39.04 |
| F1 | -119.645 | -0.41 | +8.14 | +11.62 |
| F2 | -120.246 | +0.19 | +9.32 | +13.25 |
| F3 | -120.228 | +0.18 | +8.91 | +12.77 |
| F4 | -120.864 | +0.81 | +10.27 | +16.02 |
| F5 | -120.808 | +0.76 | +10.49 | +16.17 |
| F6 | -119.322 | -0.73 | +8.05 | +11.04 |
| F7 | -119.190 | -0.86 | +8.32 | +11.17 |
| F8 | -120.241 | +0.19 | +8.86 | +12.77 |
| F9 | -120.142 | +0.09 | +9.30 | +14.17 |
| F10 | -119.601 | -0.45 | +8.63 | +12.18 |
| F11 | -120.339 | +0.29 | +8.48 | +12.28 |
| F12 | -119.329 | -0.72 | +7.66 | +10.48 |
| F13 | -120.838 | +0.79 | +10.59 | +16.36 |
| F14 | -120.781 | +0.73 | +10.83 | +16.70 |
| F15 | -119.305 | -0.75 | +8.55 | +11.47 |
| F16 | -119.837 | -0.22 | +9.37 | +14.19 |

The Madelung potentials are Ewald sums over point charges at the other nuclei. A higher one binds electrons more tightly, but it leaves out the atom's own charge and the shapes of its neighbours, so it need not follow small shifts. Their energy, E = ½ Σ qV, is -8.41 eV per atom with the Bader charges and -17.98 with the nominal ones.

## Thermal expansion and heat capacity of polymorph S52

The phonons here are calculated in the learned interatomic potential that was used for the structure search.

A harmonic crystal doesn't expand. A real one does because its frequencies change with strain, so that straining it can lower the phonons' free energy at the cost of some elastic energy. Two routes are taken. The first expands to first order about the static structure, which gives every direction. The second finds the least of the free energy over several volumes, which also gives the bulk modulus against temperature, but it keeps the static shape of the cell at each volume. Neither includes the change of frequency that the phonons' own amplitudes bring.

### Polymorph S52

The structure (Cm, 34 atoms) was taken from DFT and relaxed again in the learned potential, since phonons need a structure at rest in the forces that are used. Its volume went from 12.744 to 12.975 Å³ per atom, a change of 1.8%, and the furthest that an atom moved within the cell was 0.136 Å. The conventional cell is then a = 9.787, b = 11.706 and c = 7.701 Å, with α = 90.0°, β = 90.2° and γ = 90.0°.

The force constants come from moving each of the 34 atoms of the primitive cell by ±0.02 Å along three axes, in a supercell of 408 atoms whose shortest repeat is 18.2 Å. On a mesh of 8×8×8 wave vectors, which avoids Γ, the frequencies reach 21.61 THz and average 9.01 THz. The lowest is 0.38 THz, so none is imaginary.

The mesh's modes are spread as follows, per atom of the crystal. Each mode is divided among the elements by their shares of its kinetic energy.

| Frequency (THz) | All | F | Co | Mo |
| --- | --- | --- | --- | --- |
| 0.00 to 0.72 | 0.0039 | 0.0018 | 0.0006 | 0.0016 |
| 0.72 to 1.44 | 0.0527 | 0.0324 | 0.0053 | 0.0151 |
| 1.44 to 2.16 | 0.1003 | 0.0657 | 0.0102 | 0.0244 |
| 2.16 to 2.88 | 0.1777 | 0.1275 | 0.0171 | 0.0332 |
| 2.88 to 3.60 | 0.1618 | 0.1193 | 0.0138 | 0.0287 |
| 3.60 to 4.32 | 0.1767 | 0.1287 | 0.0188 | 0.0293 |
| 4.32 to 5.04 | 0.1760 | 0.1235 | 0.0286 | 0.0239 |
| 5.04 to 5.76 | 0.1760 | 0.1288 | 0.0263 | 0.0209 |
| 5.76 to 6.48 | 0.1708 | 0.1269 | 0.0254 | 0.0185 |
| 6.48 to 7.20 | 0.1723 | 0.1240 | 0.0282 | 0.0202 |
| 7.20 to 7.92 | 0.1445 | 0.1094 | 0.0199 | 0.0151 |
| 7.92 to 8.64 | 0.1758 | 0.1342 | 0.0220 | 0.0196 |
| 8.64 to 9.36 | 0.1580 | 0.1189 | 0.0195 | 0.0196 |
| 9.36 to 10.09 | 0.0957 | 0.0635 | 0.0092 | 0.0230 |
| 10.09 to 10.81 | 0.0816 | 0.0549 | 0.0065 | 0.0202 |
| 10.81 to 11.53 | 0.1110 | 0.0784 | 0.0081 | 0.0245 |
| 11.53 to 12.25 | 0.0416 | 0.0237 | 0.0008 | 0.0170 |
| 12.25 to 12.97 | 0.0368 | 0.0351 | 0.0008 | 0.0009 |
| 12.97 to 13.69 | 0.0781 | 0.0728 | 0.0006 | 0.0048 |
| 13.69 to 14.41 | 0.0295 | 0.0282 | 0.0004 | 0.0010 |
| 14.41 to 15.13 | 0.0634 | 0.0546 | 0.0003 | 0.0086 |
| 15.13 to 15.85 | 0.1000 | 0.0839 | 0.0003 | 0.0158 |
| 15.85 to 16.57 | 0.1032 | 0.0916 | 0.0003 | 0.0113 |
| 16.57 to 17.29 | 0.1178 | 0.1037 | 0.0006 | 0.0134 |
| 17.29 to 18.01 | 0.0661 | 0.0572 | 0.0005 | 0.0083 |
| 18.01 to 18.73 | 0.0838 | 0.0753 | 0.0006 | 0.0079 |
| 18.73 to 19.45 | 0.0767 | 0.0698 | 0.0002 | 0.0067 |
| 19.45 to 20.17 | 0.0388 | 0.0350 | 0.0000 | 0.0038 |
| 20.17 to 20.89 | 0.0039 | 0.0036 | 0.0000 | 0.0003 |
| 20.89 to 21.61 | 0.0255 | 0.0218 | 0.0000 | 0.0037 |

#### Heat capacity and entropy

With x = hν/kT, a mode adds k·x²eˣ/(eˣ − 1)² to the heat capacity, k[x/(eˣ − 1) − ln(1 − e⁻ˣ)] to the entropy, and hν/2 + kT ln(1 − e⁻ˣ) to the free energy. These are averaged over the mesh, and given per atom. The mean square frequency is 109.67 THz², which corresponds to a Debye temperature of (h/k)·√(5⟨ν²⟩/3) = 649 K.

| T (K) | Free energy (meV) | Energy (meV) | Entropy (k) | Cv (k) | Cv (J/(g K)) |
| --- | --- | --- | --- | --- | --- |
| 0 | 55.87 | 55.87 | 0.0000 | 0.0000 | 0.0000 |
| 30 | 55.81 | 56.02 | 0.0824 | 0.1959 | 0.0481 |
| 40 | 55.71 | 56.25 | 0.1575 | 0.3354 | 0.0824 |
| 50 | 55.53 | 56.60 | 0.2483 | 0.4844 | 0.1190 |
| 75 | 54.72 | 58.05 | 0.5153 | 0.8529 | 0.2096 |
| 100 | 53.30 | 60.25 | 0.8066 | 1.1795 | 0.2898 |
| 125 | 51.24 | 63.10 | 1.1004 | 1.4563 | 0.3578 |
| 150 | 48.56 | 66.49 | 1.3870 | 1.6886 | 0.4149 |
| 200 | 41.41 | 74.58 | 1.9246 | 2.0435 | 0.5021 |
| 250 | 32.05 | 83.94 | 2.4085 | 2.2879 | 0.5622 |
| 300 | 20.73 | 94.19 | 2.8415 | 2.4568 | 0.6037 |
| 350 | 7.63 | 105.04 | 3.2297 | 2.5756 | 0.6328 |
| 400 | −7.05 | 116.33 | 3.5795 | 2.6611 | 0.6538 |
| 450 | −23.17 | 127.94 | 3.8967 | 2.7240 | 0.6693 |
| 500 | −40.59 | 139.78 | 4.1863 | 2.7715 | 0.6810 |
| 600 | −78.93 | 163.97 | 4.6978 | 2.8365 | 0.6970 |
| 700 | −121.35 | 188.60 | 5.1384 | 2.8777 | 0.7071 |
| 800 | −167.33 | 213.53 | 5.5246 | 2.9052 | 0.7138 |
| 900 | −216.44 | 238.65 | 5.8679 | 2.9245 | 0.7186 |
| 1000 | −268.36 | 263.91 | 6.1768 | 2.9385 | 0.7220 |

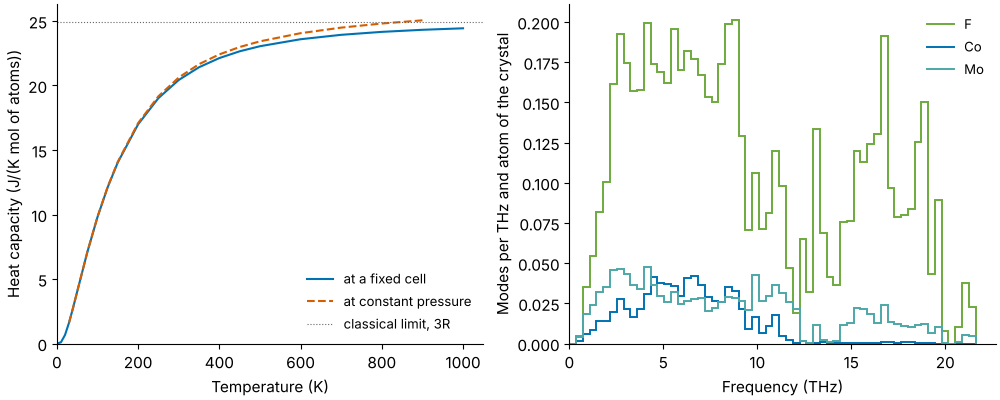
The lattice's heat capacity in S52 (left), and the density of the phonons from which it comes, divided among the elements by their shares of each mode's kinetic energy (right). The curve at constant pressure ends before the strain from warming passes 1.7% in the mean or 3% in one direction.

#### Stiffness

The cell was strained by ±0.6% in each of the six Voigt directions, with shears as engineering strains, and its atoms were relaxed each time. x, y and z are the Cartesian axes in which the conventional cell's unit vectors are a = (1.000, 0.000, 0.003), b = (0.000, −1.000, 0.000), c = (−0.001, 0.000, −1.000). Stresses are in GPa, and positive in tension.

| Strain | xx | yy | zz | yz | xz | xy | Energy (meV/atom) | Largest shift (Å) |
| --- | --- | --- | --- | --- | --- | --- | --- | --- |
| +xx | 0.473 | 0.307 | −0.094 | 0.000 | 0.028 | 0.000 | 0.116 | 0.018 |
| −xx | −0.488 | −0.311 | 0.096 | 0.000 | −0.025 | 0.000 | 0.118 | 0.019 |
| +yy | 0.304 | 0.774 | −0.114 | 0.000 | 0.002 | 0.000 | 0.191 | 0.018 |
| −yy | −0.315 | −0.792 | 0.113 | 0.000 | −0.003 | 0.000 | 0.194 | 0.018 |
| +zz | −0.106 | −0.114 | 0.747 | 0.000 | −0.033 | 0.000 | 0.182 | 0.040 |
| −zz | 0.083 | 0.113 | −0.741 | 0.000 | 0.043 | 0.000 | 0.181 | 0.050 |
| +yz | 0.002 | 0.002 | 0.002 | 0.071 | 0.000 | −0.010 | 0.020 | 0.011 |
| −yz | 0.002 | 0.002 | 0.002 | −0.071 | 0.000 | 0.010 | 0.020 | 0.011 |
| +xz | 0.026 | 0.002 | −0.037 | 0.000 | 0.105 | 0.000 | 0.028 | 0.010 |
| −xz | −0.027 | −0.003 | 0.038 | 0.000 | −0.104 | 0.000 | 0.028 | 0.010 |
| +xy | −0.005 | −0.003 | −0.002 | −0.011 | −0.001 | 0.292 | 0.071 | 0.041 |
| −xy | −0.005 | −0.003 | −0.002 | 0.011 | −0.001 | −0.292 | 0.071 | 0.041 |

Each column of the stiffness is the difference between two such stresses over 0.012. So C₁₁ = (0.473 − (−0.488))/0.012 = 80.0 GPa. Making the matrix symmetric and giving it the relaxed structure's symmetry changes no entry by more than 0.1 GPa.

| C (GPa) | xx | yy | zz | yz | xz | xy |
| --- | --- | --- | --- | --- | --- | --- |
| xx | 80.0 | 51.5 | −15.8 | 0.0 | 4.5 | 0.0 |
| yy | 51.5 | 130.5 | −19.0 | 0.0 | 0.4 | 0.0 |
| zz | −15.8 | −19.0 | 124.0 | 0.0 | −6.2 | 0.0 |
| yz | 0.0 | 0.0 | 0.0 | 11.8 | 0.0 | −1.8 |
| xz | 4.5 | 0.4 | −6.2 | 0.0 | 17.4 | 0.0 |
| xy | 0.0 | 0.0 | 0.0 | −1.8 | 0.0 | 48.6 |

Its least eigenvalue is 11.8 GPa, so it resists every strain. Its inverse is the compliance S, and one over the sum of S's upper left nine entries is the static bulk modulus under even pressure, 37.9 GPa.

#### Grüneisen parameters

The force constants were calculated again in each of the twelve strained cells. A mode with eigenvector e and angular frequency ω then has γᵢ = −⟨e|∂D/∂εᵢ|e⟩/(2ω²) = −∂ln ω/∂εᵢ, where D is the dynamical matrix, and its volume parameter is the mean of γ along x, y and z. The optical modes at Γ are these. Each tensor is given the relaxed structure's symmetry, since a supercell can have less. Modes within 0.005 THz share their mean. No separate long-range electric term is added to the phonons, so the splitting of longitudinal from transverse optical modes is missing at Γ and rough near it.

| Mode | THz | Mostly | γ xx | γ yy | γ zz | γ volume |
| --- | --- | --- | --- | --- | --- | --- |
| 4 | 1.03 | F 60% | −7.59 | −11.18 | 3.10 | −5.23 |
| 5 | 1.26 | F 66% | 1.59 | 5.34 | 0.45 | 2.46 |
| 6 | 1.77 | F 48% | −0.99 | −1.15 | −3.43 | −1.85 |
| 7 | 2.01 | F 60% | 9.72 | −0.87 | −12.01 | −1.06 |
| 8 | 2.12 | F 77% | 3.26 | 2.46 | 2.63 | 2.78 |
| 9 | 2.34 | F 47% | 2.01 | −0.54 | −1.10 | 0.12 |
| 10 | 2.48 | F 89% | −1.35 | −2.80 | −1.95 | −2.03 |
| 11 | 2.62 | F 60% | 1.21 | 1.21 | 1.89 | 1.44 |
| 12 | 2.64 | F 68% | 0.02 | 2.19 | 4.44 | 2.22 |
| 13 | 2.77 | F 85% | −1.38 | −0.65 | 0.82 | −0.40 |
| 14 | 2.99 | F 47% | 2.39 | 1.25 | 0.90 | 1.51 |
| 15 | 3.05 | F 95% | −2.44 | −1.97 | −0.24 | −1.55 |
| 16 | 3.29 | F 74% | 1.32 | 1.37 | 0.68 | 1.12 |
| 17 | 3.44 | F 87% | 3.87 | 3.52 | 3.91 | 3.77 |
| 18 | 3.50 | F 93% | 0.64 | 0.93 | −1.19 | 0.13 |
| 19 | 3.61 | F 40% | −0.74 | −1.57 | −0.04 | −0.78 |
| 20 | 3.78 | F 52% | 1.52 | −0.89 | −1.13 | −0.17 |
| 21 | 3.97 | F 86% | 1.16 | 0.14 | 1.30 | 0.87 |
| 22 | 4.06 | F 87% | 1.54 | −0.04 | 1.72 | 1.07 |
| 23 | 4.15 | F 52% | 1.35 | 0.42 | 0.33 | 0.70 |
| 24 | 4.40 | F 86% | 1.03 | 0.46 | 2.24 | 1.24 |
| 25 | 4.58 | F 75% | 0.79 | 1.10 | 1.58 | 1.16 |
| 26 | 4.67 | F 85% | 0.79 | −0.35 | 2.10 | 0.85 |
| 27 | 4.87 | F 81% | 1.30 | 1.44 | 3.08 | 1.94 |
| 28 | 4.93 | F 97% | 1.37 | 1.09 | 2.67 | 1.71 |
| 29 | 4.94 | F 58% | 1.09 | 0.82 | 0.89 | 0.93 |
| 30 | 5.00 | F 91% | 1.64 | 1.91 | 0.37 | 1.31 |
| 31 | 5.06 | F 60% | 0.29 | 0.11 | 1.34 | 0.58 |
| 32 | 5.19 | F 91% | 1.18 | 0.42 | 0.71 | 0.77 |
| 33 | 5.43 | F 62% | 0.55 | 1.32 | −0.13 | 0.58 |
| 34 | 5.51 | F 71% | 1.21 | 1.47 | 2.81 | 1.83 |
| 35 | 5.64 | F 97% | 1.87 | 1.29 | 0.50 | 1.22 |
| 36 | 5.68 | F 92% | 0.78 | 1.29 | 0.98 | 1.02 |
| 37 | 5.80 | F 70% | 0.36 | 0.63 | 0.81 | 0.60 |
| 38 | 6.06 | F 72% | 0.18 | 0.54 | 0.24 | 0.32 |
| 39 | 6.22 | F 80% | 1.21 | 0.76 | 0.47 | 0.81 |
| 40 | 6.23 | F 85% | 0.30 | 0.25 | 0.81 | 0.45 |
| 41 | 6.25 | F 75% | 0.89 | 0.89 | 1.57 | 1.12 |
| 42 | 6.48 | F 93% | 1.34 | 1.34 | 0.28 | 0.99 |
| 43 | 6.53 | F 68% | 0.99 | 0.81 | −0.49 | 0.44 |
| 44 | 6.64 | F 41% | 0.86 | 1.65 | −0.46 | 0.68 |
| 45 | 6.73 | F 78% | 0.99 | 1.03 | 0.28 | 0.76 |
| 46 | 6.87 | F 87% | 1.05 | 1.10 | −0.19 | 0.65 |
| 47 | 7.13 | F 72% | 1.00 | 0.93 | 2.20 | 1.37 |
| 48 | 7.28 | F 87% | 1.00 | −0.02 | −0.18 | 0.27 |
| 49 | 7.45 | F 88% | 1.50 | 1.18 | 0.25 | 0.98 |
| 50 | 7.69 | F 63% | 0.48 | 1.24 | 2.17 | 1.30 |
| 51 | 7.97 | F 89% | 1.14 | 0.59 | 1.48 | 1.07 |
| 52 | 8.04 | F 79% | 2.36 | 1.38 | 0.11 | 1.29 |
| 53 | 8.23 | F 83% | 1.33 | 1.35 | −0.05 | 0.88 |
| 54 | 8.24 | F 88% | 0.69 | 0.73 | 0.81 | 0.74 |
| 55 | 8.41 | F 63% | −0.81 | −0.47 | 3.03 | 0.58 |
| 56 | 8.54 | F 82% | 0.96 | 1.65 | 0.39 | 1.00 |
| 57 | 8.62 | F 68% | 1.93 | 2.37 | −0.17 | 1.38 |
| 58 | 8.66 | F 91% | 1.38 | 1.42 | 0.57 | 1.12 |
| 59 | 8.73 | F 66% | −0.26 | −0.06 | 2.30 | 0.66 |
| 60 | 8.89 | F 86% | 1.21 | 1.08 | 1.30 | 1.20 |
| 61 | 8.95 | F 65% | 1.08 | 1.65 | 1.43 | 1.39 |
| 62 | 9.02 | F 82% | 1.21 | 0.90 | 0.98 | 1.03 |
| 63 | 9.35 | F 72% | 1.73 | 2.27 | −0.04 | 1.32 |
| 64 | 9.62 | F 63% | 0.55 | 1.13 | −0.39 | 0.43 |
| 65 | 9.76 | F 83% | 1.21 | 1.40 | −0.28 | 0.78 |
| 66 | 10.05 | F 49% | 1.08 | 1.03 | −0.86 | 0.42 |
| 67 | 10.26 | F 61% | 0.42 | 0.39 | −0.14 | 0.22 |
| 68 | 10.57 | F 64% | 0.71 | 1.07 | 0.53 | 0.77 |
| 69 | 10.87 | F 62% | 1.29 | 1.26 | −0.81 | 0.58 |
| 70 | 11.01 | F 74% | 0.49 | 1.27 | 0.98 | 0.91 |
| 71 | 11.08 | F 56% | −0.60 | −0.20 | 2.46 | 0.55 |
| 72 | 11.78 | F 78% | 0.55 | 0.85 | −0.48 | 0.30 |
| 73 | 11.79 | F 50% | 0.82 | 1.12 | −0.04 | 0.63 |
| 74 | 12.27 | Mo 56% | −0.10 | −0.17 | 1.97 | 0.57 |
| 75 | 12.55 | F 95% | 1.15 | 1.73 | −0.35 | 0.84 |
| 76 | 13.00 | F 97% | 0.35 | 0.22 | −0.32 | 0.08 |
| 77 | 13.15 | F 85% | 0.11 | 1.15 | 0.27 | 0.51 |
| 78 | 13.35 | F 96% | 1.23 | 0.65 | −0.90 | 0.33 |
| 79 | 14.56 | F 86% | 0.90 | 1.58 | −0.65 | 0.61 |
| 80 | 14.68 | F 100% | 1.02 | 1.10 | −0.25 | 0.63 |
| 81 | 15.38 | F 86% | 1.31 | 1.89 | −0.59 | 0.87 |
| 82 | 15.51 | F 81% | 0.92 | 1.55 | −0.48 | 0.66 |
| 83 | 15.60 | F 89% | 1.01 | 1.42 | −0.29 | 0.72 |
| 84 | 15.66 | F 87% | 1.02 | 1.61 | −0.22 | 0.80 |
| 85 | 15.79 | F 92% | −0.16 | −0.24 | 0.67 | 0.09 |
| 86 | 15.93 | F 75% | 0.72 | 1.90 | −0.22 | 0.80 |
| 87 | 16.03 | F 97% | 0.76 | 1.47 | −0.09 | 0.71 |
| 88 | 16.16 | F 82% | −0.46 | −0.71 | 1.89 | 0.24 |
| 89 | 16.55 | F 93% | 0.02 | −0.04 | 0.62 | 0.20 |
| 90 | 16.68 | F 87% | −0.19 | 0.07 | 1.28 | 0.39 |
| 91 | 16.91 | F 73% | −0.40 | −0.16 | 1.03 | 0.15 |
| 92 | 16.92 | F 75% | −0.32 | −0.15 | 0.90 | 0.14 |
| 93 | 17.27 | F 99% | 0.07 | 0.60 | −0.04 | 0.21 |
| 94 | 17.44 | F 88% | −0.23 | 0.12 | 0.68 | 0.19 |
| 95 | 17.87 | F 87% | 0.34 | 0.11 | 0.62 | 0.36 |
| 96 | 18.32 | F 82% | 0.22 | 0.34 | −0.23 | 0.11 |
| 97 | 18.37 | F 88% | 0.53 | 0.80 | 0.13 | 0.48 |
| 98 | 18.52 | F 92% | 0.14 | 0.51 | 0.32 | 0.32 |
| 99 | 18.79 | F 97% | 0.00 | −0.12 | 0.63 | 0.17 |
| 100 | 18.97 | F 95% | 0.31 | 0.50 | 0.15 | 0.32 |
| 101 | 19.84 | F 95% | 0.09 | 0.44 | 0.62 | 0.38 |
| 102 | 20.65 | F 97% | 0.15 | 0.37 | 0.34 | 0.29 |

Over the whole mesh, with the branches numbered by frequency at each wave vector:

| Branch | Range (THz) | Mean γ | Its standard deviation | Heat capacity at 300 K (k) | Mostly |
| --- | --- | --- | --- | --- | --- |
| 1 | 0.38 to 1.50 | −2.76 | 2.71 | 0.998 | F 64% |
| 2 | 0.46 to 1.83 | −0.30 | 1.13 | 0.996 | F 63% |
| 3 | 0.56 to 2.09 | −0.06 | 1.13 | 0.994 | F 64% |
| 4 | 1.03 to 2.23 | −0.32 | 0.93 | 0.993 | F 65% |
| 5 | 1.29 to 2.43 | −0.02 | 0.93 | 0.992 | F 67% |
| 6 | 1.68 to 2.63 | −0.25 | 0.76 | 0.990 | F 68% |
| 7 | 1.94 to 2.66 | −0.35 | 0.78 | 0.989 | F 70% |
| 8 | 2.14 to 2.74 | −0.13 | 0.96 | 0.987 | F 71% |
| 9 | 2.28 to 2.81 | 0.11 | 0.65 | 0.986 | F 70% |
| 10 | 2.37 to 2.97 | 0.14 | 0.73 | 0.985 | F 72% |
| 11 | 2.61 to 3.00 | 0.36 | 0.54 | 0.984 | F 73% |
| 12 | 2.67 to 3.19 | 0.48 | 0.51 | 0.982 | F 73% |
| 13 | 2.79 to 3.26 | 0.65 | 0.52 | 0.981 | F 72% |
| 14 | 2.93 to 3.38 | 0.88 | 0.60 | 0.979 | F 74% |
| 15 | 3.03 to 3.46 | 0.98 | 0.47 | 0.978 | F 74% |
| 16 | 3.24 to 3.62 | 0.80 | 0.39 | 0.976 | F 74% |
| 17 | 3.41 to 3.73 | 0.91 | 0.46 | 0.974 | F 75% |
| 18 | 3.50 to 3.82 | 0.77 | 0.35 | 0.971 | F 75% |
| 19 | 3.66 to 4.00 | 0.91 | 0.42 | 0.969 | F 74% |
| 20 | 3.75 to 4.13 | 0.86 | 0.39 | 0.967 | F 75% |
| 21 | 3.90 to 4.19 | 0.79 | 0.32 | 0.966 | F 73% |
| 22 | 4.01 to 4.32 | 0.78 | 0.26 | 0.964 | F 71% |
| 23 | 4.13 to 4.43 | 0.82 | 0.26 | 0.962 | F 70% |
| 24 | 4.22 to 4.56 | 0.73 | 0.28 | 0.960 | F 67% |
| 25 | 4.35 to 4.69 | 0.83 | 0.30 | 0.958 | F 70% |
| 26 | 4.38 to 4.74 | 0.81 | 0.27 | 0.956 | F 71% |
| 27 | 4.60 to 4.92 | 0.77 | 0.30 | 0.953 | F 71% |
| 28 | 4.64 to 5.03 | 0.77 | 0.24 | 0.951 | F 72% |
| 29 | 4.86 to 5.14 | 0.82 | 0.38 | 0.948 | F 71% |
| 30 | 5.01 to 5.39 | 0.84 | 0.25 | 0.945 | F 72% |
| 31 | 5.04 to 5.44 | 0.75 | 0.25 | 0.943 | F 72% |
| 32 | 5.21 to 5.62 | 0.86 | 0.21 | 0.941 | F 72% |
| 33 | 5.29 to 5.67 | 0.92 | 0.34 | 0.938 | F 73% |
| 34 | 5.50 to 5.77 | 0.86 | 0.29 | 0.935 | F 75% |
| 35 | 5.60 to 5.85 | 0.82 | 0.19 | 0.933 | F 76% |
| 36 | 5.67 to 6.00 | 0.76 | 0.21 | 0.930 | F 75% |
| 37 | 5.79 to 6.21 | 0.86 | 0.20 | 0.927 | F 78% |
| 38 | 5.96 to 6.32 | 0.80 | 0.20 | 0.924 | F 73% |
| 39 | 6.10 to 6.41 | 0.84 | 0.19 | 0.921 | F 76% |
| 40 | 6.21 to 6.58 | 0.83 | 0.18 | 0.918 | F 71% |
| 41 | 6.31 to 6.72 | 0.87 | 0.18 | 0.915 | F 72% |
| 42 | 6.44 to 6.79 | 0.88 | 0.11 | 0.912 | F 72% |
| 43 | 6.52 to 6.88 | 0.86 | 0.15 | 0.910 | F 73% |
| 44 | 6.63 to 7.01 | 0.85 | 0.12 | 0.906 | F 70% |
| 45 | 6.73 to 7.07 | 0.88 | 0.14 | 0.904 | F 72% |
| 46 | 6.86 to 7.28 | 0.90 | 0.15 | 0.900 | F 71% |
| 47 | 7.03 to 7.33 | 0.98 | 0.20 | 0.897 | F 73% |
| 48 | 7.25 to 7.47 | 1.01 | 0.22 | 0.892 | F 76% |
| 49 | 7.31 to 7.59 | 1.01 | 0.26 | 0.889 | F 77% |
| 50 | 7.54 to 7.84 | 1.04 | 0.21 | 0.884 | F 74% |
| 51 | 7.65 to 8.03 | 1.01 | 0.21 | 0.880 | F 78% |
| 52 | 7.79 to 8.11 | 1.04 | 0.19 | 0.876 | F 77% |
| 53 | 7.87 to 8.22 | 1.04 | 0.15 | 0.873 | F 76% |
| 54 | 8.06 to 8.32 | 0.90 | 0.12 | 0.868 | F 77% |
| 55 | 8.21 to 8.45 | 0.90 | 0.16 | 0.865 | F 76% |
| 56 | 8.31 to 8.59 | 0.93 | 0.16 | 0.861 | F 75% |
| 57 | 8.38 to 8.68 | 1.01 | 0.18 | 0.858 | F 75% |
| 58 | 8.50 to 8.75 | 0.97 | 0.16 | 0.855 | F 78% |
| 59 | 8.66 to 8.92 | 1.06 | 0.16 | 0.851 | F 77% |
| 60 | 8.71 to 9.02 | 1.16 | 0.18 | 0.847 | F 76% |
| 61 | 8.87 to 9.15 | 1.22 | 0.21 | 0.844 | F 74% |
| 62 | 8.98 to 9.35 | 1.16 | 0.19 | 0.840 | F 72% |
| 63 | 9.11 to 9.45 | 0.98 | 0.20 | 0.834 | F 73% |
| 64 | 9.36 to 9.77 | 0.77 | 0.13 | 0.825 | F 71% |
| 65 | 9.68 to 10.00 | 0.36 | 0.14 | 0.818 | F 65% |
| 66 | 9.86 to 10.07 | 0.43 | 0.17 | 0.812 | F 63% |
| 67 | 10.03 to 10.58 | 0.55 | 0.12 | 0.803 | F 66% |
| 68 | 10.26 to 10.78 | 0.61 | 0.10 | 0.795 | F 69% |
| 69 | 10.36 to 10.92 | 0.58 | 0.15 | 0.788 | F 65% |
| 70 | 10.56 to 11.06 | 0.52 | 0.11 | 0.780 | F 64% |
| 71 | 10.94 to 11.20 | 0.61 | 0.11 | 0.774 | F 77% |
| 72 | 11.01 to 11.75 | 0.54 | 0.13 | 0.765 | F 73% |
| 73 | 11.27 to 11.79 | 0.63 | 0.11 | 0.760 | F 67% |
| 74 | 11.41 to 12.24 | 0.63 | 0.08 | 0.746 | F 55% |
| 75 | 12.32 to 12.73 | 0.72 | 0.10 | 0.726 | F 95% |
| 76 | 12.86 to 13.10 | 0.41 | 0.10 | 0.705 | F 93% |
| 77 | 12.99 to 13.24 | 0.39 | 0.10 | 0.702 | F 92% |
| 78 | 13.32 to 13.70 | 0.54 | 0.20 | 0.686 | F 96% |
| 79 | 13.88 to 14.57 | 0.65 | 0.13 | 0.665 | F 95% |
| 80 | 14.51 to 14.88 | 0.65 | 0.05 | 0.644 | F 87% |
| 81 | 14.62 to 15.46 | 0.80 | 0.05 | 0.631 | F 86% |
| 82 | 14.78 to 15.50 | 0.72 | 0.06 | 0.626 | F 84% |
| 83 | 14.95 to 15.58 | 0.59 | 0.08 | 0.618 | F 84% |
| 84 | 15.35 to 15.76 | 0.57 | 0.11 | 0.609 | F 82% |
| 85 | 15.76 to 16.06 | 0.37 | 0.27 | 0.600 | F 85% |
| 86 | 15.87 to 16.18 | 0.34 | 0.17 | 0.594 | F 88% |
| 87 | 16.04 to 16.52 | 0.36 | 0.13 | 0.584 | F 89% |
| 88 | 16.16 to 16.79 | 0.32 | 0.18 | 0.577 | F 90% |
| 89 | 16.43 to 16.81 | 0.27 | 0.11 | 0.572 | F 91% |
| 90 | 16.61 to 17.01 | 0.30 | 0.09 | 0.567 | F 89% |
| 91 | 16.74 to 17.10 | 0.33 | 0.13 | 0.562 | F 87% |
| 92 | 16.88 to 17.35 | 0.31 | 0.09 | 0.555 | F 88% |
| 93 | 17.26 to 17.59 | 0.36 | 0.08 | 0.544 | F 86% |
| 94 | 17.43 to 18.04 | 0.27 | 0.08 | 0.528 | F 86% |
| 95 | 17.83 to 18.42 | 0.30 | 0.09 | 0.519 | F 90% |
| 96 | 18.14 to 18.77 | 0.32 | 0.08 | 0.508 | F 89% |
| 97 | 18.36 to 18.88 | 0.33 | 0.05 | 0.502 | F 91% |
| 98 | 18.53 to 18.95 | 0.29 | 0.04 | 0.495 | F 93% |
| 99 | 18.77 to 19.30 | 0.28 | 0.05 | 0.489 | F 91% |
| 100 | 18.99 to 19.72 | 0.23 | 0.03 | 0.476 | F 87% |
| 101 | 19.67 to 19.84 | 0.39 | 0.03 | 0.462 | F 93% |
| 102 | 20.68 to 21.61 | 0.28 | 0.01 | 0.416 | F 86% |

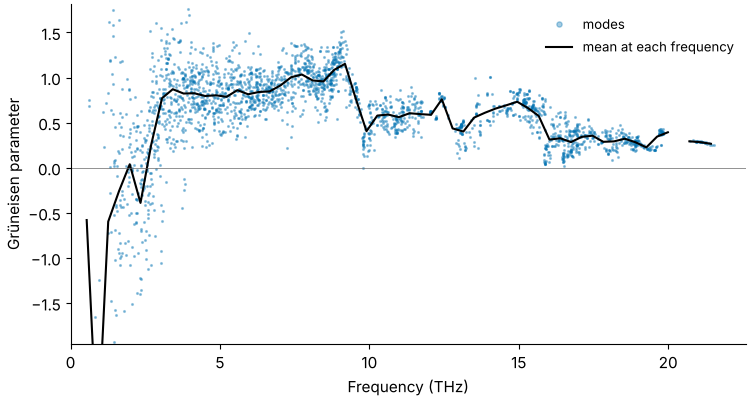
The volume Grüneisen parameters of 2,500 modes of S52 picked at random from the mesh, of which 35 lie outside the plot. A positive one softens as the crystal swells. Modes with a negative one hold 7.3% of the heat capacity at 300 K.

#### Expansion to first order

Warming at a fixed cell builds up a thermal pressure, positive in compression, whose slope with temperature is Σ c·γᵢ/V over the modes, where c is a mode's heat capacity. Letting the cell yield turns that into α = S·Σ c·γ/V. At 300 K, Cv = 2.4568 k per atom and V = 12.975 Å³ per atom, so Cv/V = 2.6141 MPa/K.

| Direction | γ, weighted by heat capacity | Thermal pressure's slope (MPa/K) | α (10⁻⁶/K) |
| --- | --- | --- | --- |
| xx | 0.847 | 2.215 | 29.15 |
| yy | 0.611 | 1.598 | 2.35 |
| zz | 0.355 | 0.928 | 10.78 |
| yz | 0.000 | 0.000 | 0.00 |
| xz | −0.078 | −0.204 | −15.40 |
| xy | 0.000 | 0.000 | 0.00 |

The first three add up to a volume coefficient of 42.3×10⁻⁶/K, and the shears are engineering strains. The tensor's principal values are 2.3, 8.0, 32.0×10⁻⁶/K. Zero-point motion alone swells the static cell by 1.02% in volume. The heat capacity at constant pressure adds T·V·α·C·α, which is 0.0230 k per atom at 300 K.

| T (K) | γ = αBV/Cv | α along a (10⁻⁶/K) | along b | along c | α volume | Volume over the static one (%) | Cp (J/(K mol of atoms)) |
| --- | --- | --- | --- | --- | --- | --- | --- |
| 30 | −0.084 | 6.51 | −3.84 | −3.16 | −0.46 | 1.013 | 1.630 |
| 40 | 0.163 | 8.62 | −4.44 | −2.68 | 1.53 | 1.014 | 2.791 |
| 50 | 0.314 | 10.67 | −4.63 | −1.80 | 4.27 | 1.017 | 4.031 |
| 75 | 0.503 | 15.31 | −4.17 | 0.88 | 12.05 | 1.037 | 7.100 |
| 100 | 0.579 | 19.02 | −3.19 | 3.29 | 19.17 | 1.076 | 9.827 |
| 125 | 0.609 | 21.81 | −2.12 | 5.19 | 24.93 | 1.132 | 12.143 |
| 150 | 0.621 | 23.88 | −1.14 | 6.65 | 29.44 | 1.200 | 14.093 |
| 200 | 0.623 | 26.57 | 0.45 | 8.67 | 35.74 | 1.364 | 17.088 |
| 250 | 0.618 | 28.14 | 1.57 | 9.94 | 39.70 | 1.553 | 19.166 |
| 300 | 0.613 | 29.11 | 2.35 | 10.78 | 42.29 | 1.759 | 20.618 |
| 350 | 0.609 | 29.75 | 2.90 | 11.35 | 44.04 | 1.975 | 21.653 |
| 400 | 0.606 | 30.18 | 3.29 | 11.75 | 45.27 | 2.198 | 22.411 |
| 450 | 0.603 | 30.49 | 3.58 | 12.04 | 46.16 | 2.427 | 22.981 |
| 500 | 0.602 | 30.72 | 3.80 | 12.26 | 46.82 | 2.660 | 23.422 |
| 600 | 0.599 | 31.02 | 4.09 | 12.56 | 47.72 | 3.133 | 24.053 |
| 700 | 0.597 | 31.20 | 4.28 | 12.75 | 48.28 | 3.613 | 24.485 |
| 800 | 0.596 | 31.33 | 4.41 | 12.87 | 48.65 | 4.098 | 24.802 |
| 900 | 0.596 | 31.41 | 4.49 | 12.96 | 48.91 | 4.586 | 25.049 |

Under 30 K the mesh is too coarse for the few modes that count. By 1000 K the strain from warming has passed 1.7% in the mean or 3% in one direction, and a theory of first order gives no value.

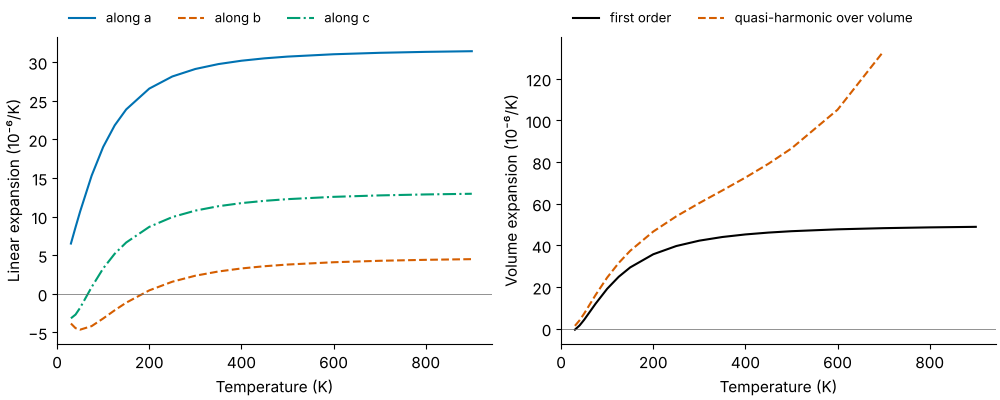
The coefficients of thermal expansion of S52, along the conventional cell's axes to first order (left) and of its volume (right). The first-order curves end before the strain from warming passes 1.7% in the mean or 3% in one direction. The quasi-harmonic curve ends where its least free energy leaves the volumes in the fit, or at 1,000 K.

#### The quasi-harmonic approximation over volume

At each of these volumes the cell's shape and the atoms were relaxed in the static potential, and the phonons were calculated again. Energies are in meV per atom, the static one being measured from the static minimum.

| Change (%) | Volume (Å³/atom) | Static energy | Static pressure (GPa) | Lowest mode (THz) | Mean (THz) | Phonons' free energy at 0 K | 300 K | 600 K | 900 K | In the fit |
| --- | --- | --- | --- | --- | --- | --- | --- | --- | --- | --- |
| −3.5 | 12.521 | 2.05 | 1.516 | 0.38 | 9.188 | 57.00 | 22.51 | −75.79 | −211.88 | yes |
| −2.0 | 12.716 | 0.65 | 0.817 | 0.39 | 9.108 | 56.50 | 21.76 | −77.10 | −213.77 | yes |
| −1.0 | 12.846 | 0.16 | 0.394 | 0.39 | 9.057 | 56.18 | 21.25 | −77.99 | −215.08 | yes |
| 0.0 | 12.975 | 0.00 | 0.000 | 0.38 | 9.006 | 55.87 | 20.72 | −78.93 | −216.45 | yes |
| 1.0 | 13.105 | 0.15 | −0.364 | 0.38 | 8.956 | 55.56 | 20.18 | −79.91 | −217.88 | yes |
| 2.0 | 13.235 | 0.58 | −0.703 | 0.38 | 8.907 | 55.26 | 19.62 | −80.91 | −219.35 | yes |
| 3.5 | 13.430 | 1.72 | −1.165 | 0.37 | 8.834 | 54.80 | 18.74 | −82.51 | −221.71 | yes |
| 5.0 | 13.624 | 3.39 | −1.579 | 0.35 | 8.762 | 54.36 | 17.80 | −84.23 | −224.24 | yes |
| 7.0 | 13.884 | 6.36 | −2.072 | 0.32 | 8.666 | 53.76 | 16.38 | −86.88 | −228.16 | yes |
| 9.5 | 14.208 | 11.14 | −2.667 | 0.52i | 8.539 | 52.97 | 14.76 | −89.68 | −232.10 | no |

Modes that are imaginary or under 0.1 THz are left out of the sums, and take their entropy with them. So the fit uses the longest run of volumes round the static one in which a real lowest mode keeps a third of its frequency, the share that is left out changes by under 0.05%, the cell relaxed, and the results lie on smooth curves.

The static energy is fitted by a third-order Birch–Murnaghan curve, which gives the calculated pressures within 0.01 GPa, and the phonons' free energy by a parabola, which misses it at 300 K by at most 0.040 meV per atom. Their sum F is least at the equilibrium volume. There B = V·∂²F/∂V², α = (∂s/∂V)/B with s the entropy, and Cp = Cv + T·V·B·α².

| T (K) | Volume (Å³/atom) | B (GPa) | α volume (10⁻⁶/K) | The same to first order | Cp (J/(K mol of atoms)) |
| --- | --- | --- | --- | --- | --- |
| 0 | 13.1119 | 35.9 | 0.0 | 0.0 | 0.000 |
| 50 | 13.1130 | 35.6 | 7.3 | 4.3 | 4.076 |
| 75 | 13.1167 | 35.2 | 16.2 | 12.1 | 7.172 |
| 100 | 13.1235 | 34.8 | 24.6 | 19.2 | 9.911 |
| 125 | 13.1327 | 34.3 | 31.6 | 24.9 | 12.233 |
| 150 | 13.1443 | 33.8 | 37.4 | 29.4 | 14.187 |
| 200 | 13.1719 | 32.7 | 46.6 | 35.7 | 17.191 |
| 250 | 13.2053 | 31.6 | 54.0 | 39.7 | 19.286 |
| 300 | 13.2431 | 30.3 | 60.3 | 42.3 | 20.766 |
| 350 | 13.2850 | 29.1 | 66.4 | 44.0 | 21.843 |
| 400 | 13.3313 | 27.7 | 72.6 | 45.3 | 22.659 |
| 450 | 13.3820 | 26.3 | 79.2 | 46.2 | 23.309 |
| 500 | 13.4376 | 24.9 | 86.6 | 46.8 | 23.856 |
| 600 | 13.5663 | 21.8 | 105.2 | 47.7 | 24.819 |
| 700 | 13.7274 | 18.3 | 133.3 | 48.3 | 25.860 |

By 800 K the least free energy has left the volumes in the fit, and no value is given.

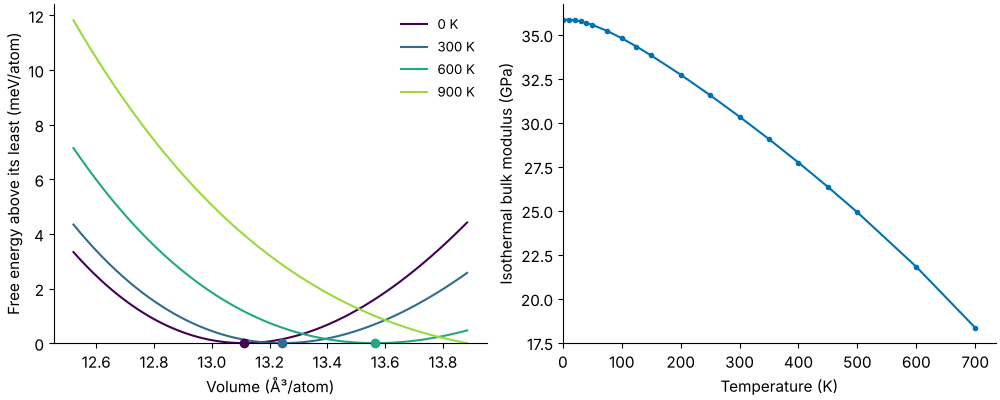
The fitted quasi-harmonic free energy of S52 against volume, each curve measured from its own lowest value, with a dot on each minimum that lies inside the range (left). The bulk modulus is the curvature at the minimum (right).

#### Error bars

The first-order calculation was repeated with a supercell of 204 atoms, a mesh of 6×6×6 and strains of ±1.0%. Its lowest mode is 0.15 THz. At 300 K the two runs give the following.

| Run | α along a (10⁻⁶/K) | along b | along c | α volume | γ = αBV/Cv | Static B (GPa) | Cp (J/(K mol of atoms)) | Entropy (J/(K mol of atoms)) |
| --- | --- | --- | --- | --- | --- | --- | --- | --- |
| Main | 29.11 | 2.35 | 10.78 | 42.29 | 0.61 | 37.89 | 20.62 | 23.63 |
| Repeated | 28.97 | 2.53 | 11.68 | 43.23 | 0.63 | 37.86 | 20.62 | 23.66 |

The fit over volume was repeated without an outer volume.

| Fit | B (GPa) | α volume (10⁻⁶/K) |
| --- | --- | --- |
| All volumes | 30.33 | 60.34 |
| Without the smallest | 29.97 | 60.63 |
| Without the largest | 30.98 | 57.74 |

The potential was tested against r²SCAN+rVV10 (with 5 of the cell's spins up and 3 down, and U = 2.50 eV on Co and 1.30 eV on Mo, from the calculation of U) in a cell of 34 atoms of S52, at rest and with every atom moved at random by about 0.06 Å along each axis, one way and then the opposite way. The part of the forces that changes sign is harmonic, and the part that keeps its sign is anharmonic.

| Part | DFT's rms force (eV/Å) | The potential's over DFT's, by least squares | Rms miss |
| --- | --- | --- | --- |
| Harmonic | 1.1382 | 0.97 | 6% |
| Anharmonic | 0.3185 | 0.97 | 6% |

Scaling each set of constants to match DFT gives a further row. The expansion goes as the cubic constants over the square of the harmonic ones, γ as their plain ratio, B as the harmonic ones, and the entropy as −1.5R times their logarithm.

| Value | Source | Arithmetic | Change |
| --- | --- | --- | --- |
| Volume expansion, first order (10⁻⁶/K) | supercell, mesh and strain | 43.23 − 42.29 | 0.94 |
| Volume expansion, first order (10⁻⁶/K) | the two theories | 60.34 − 42.29 | 18.05 |
| Volume expansion, first order (10⁻⁶/K) | the potential against DFT | 42.29 × (0.97²/0.97 − 1) | −1.27 |
| Volume expansion, quasi-harmonic over volume (10⁻⁶/K) | the two theories | 42.29 − 60.34 | −18.05 |
| Volume expansion, quasi-harmonic over volume (10⁻⁶/K) | the fit's range | 57.74 − 60.34 | −2.60 |
| Volume expansion, quasi-harmonic over volume (10⁻⁶/K) | the potential against DFT | 60.34 × (0.97²/0.97 − 1) | −1.81 |
| Grüneisen parameter, αBV/Cv | supercell, mesh and strain | 0.63 − 0.61 | 0.02 |
| Grüneisen parameter, αBV/Cv | the two theories | 18.05 × 0.0145, which is BV/Cv in 10⁶ K | 0.26 |
| Grüneisen parameter, αBV/Cv | the potential against DFT | 0.61 × (0.97/0.97 − 1) | 0.00 |
| Cp (J/(K mol of atoms)) | supercell, mesh and strain | 20.62 − 20.62 | 0.00 |
| Cp (J/(K mol of atoms)) | the expansion's bar | 2 × 18.12/42.29 × 0.19, which is Cp − Cv | 0.16 |
| Vibrational entropy (J/(K mol of atoms)) | supercell, mesh and strain | 23.66 − 23.63 | 0.03 |
| Vibrational entropy (J/(K mol of atoms)) | the potential against DFT | 1.5R × ln 0.97 | −0.38 |
| Static bulk modulus (GPa) | supercell, mesh and strain | 37.86 − 37.89 | −0.03 |
| Static bulk modulus (GPa) | the potential against DFT | 37.89 × (1/0.97 − 1) | 1.17 |
| Bulk modulus, quasi-harmonic over volume (GPa) | the fit's range | 30.98 − 30.33 | 0.65 |
| Bulk modulus, quasi-harmonic over volume (GPa) | the potential against DFT | 30.33 × (1/0.97 − 1) | 0.94 |

A value's bar is the root of the sum of the squares of its changes, and at least one in the last place that is printed.

### The polymorph's values

| At 300 K | Value | Error bar | The bar covers |
| --- | --- | --- | --- |
| Volume expansion, first order (10⁻⁶/K) | 42.3 | ±18.1 | supercell, mesh and strain; the two theories; the potential against DFT |
| Volume expansion, quasi-harmonic over volume (10⁻⁶/K) | 60.3 | ±18.3 | the two theories; the fit's range; the potential against DFT |
| Grüneisen parameter, αBV/Cv | 0.61 | ±0.26 | supercell, mesh and strain; the two theories; the potential against DFT |
| Cp (J/(K mol of atoms)) | 20.62 | ±0.16 | supercell, mesh and strain; the expansion's bar |
| Vibrational entropy (J/(K mol of atoms)) | 23.63 | ±0.38 | supercell, mesh and strain; the potential against DFT |
| Static bulk modulus (GPa) | 37.9 | ±1.2 | supercell, mesh and strain; the potential against DFT |
| Bulk modulus, quasi-harmonic over volume (GPa) | 30.3 | ±1.1 | the fit's range; the potential against DFT |
| Cp (J/(g K)) | 0.609 | ±0.005 | supercell, mesh and strain; the expansion's bar |
| Debye temperature of the hot limit, from the mean square frequency (K) | 649 | not calculated | nothing |

The linear expansion of S52 at 300 K, to first order and in 10⁻⁶/K, is:

| Run | Along a | Along b | Along c | Least principal value | Middle | Greatest |
| --- | --- | --- | --- | --- | --- | --- |
| Main | 29.1 | 2.3 | 10.8 | 2.3 | 8.0 | 32.0 |
| Repeated with other settings | 29.0 | 2.5 | 11.7 | 2.5 | 8.8 | 31.9 |

As a test, six supercells were drawn from the harmonic phonons' own distribution of displacements, with zero-point motion. This is the rms force that the harmonic constants miss in them, as a share of the whole, at the first of 100, 300 and 600 K where it passes 40%. A large share need not shift an element's mean frequency much.

| T (K) | All atoms of S52 | F | Co | Mo |
| --- | --- | --- | --- | --- |
| 300 | 30% | 31% | 40% | 26% |
| 600 | 42% | 44% | 61% | 34% |

No bar covers anharmonicity beyond the quasi-harmonic level or the functional's error. The test against DFT enters only as overall ratios of the forces in a fixed cell, and strains nothing, so the potential's error can be far over these bars, most of all in the bulk modulus. The potential has no spins, so magnetic order, its heat capacity and its coupling to the lattice are left out. In S52 42% of the rms force at 600 K isn't harmonic, so its values at that temperature and above are rough. For Co in S52 40% of the rms force isn't harmonic at 300 K, so that element's motion is rough from there. No separate long-range electric term is added to the phonons, so the splitting of longitudinal from transverse optical modes is missing at Γ and rough near it. Values above room temperature assume that the phase survives.

The route over volume fits a parabola to the phonons' free energy and entropy. On the same volumes, other polynomials give:

| T (K) | Fit | Volume expansion (10⁻⁶/K) | Bulk modulus (GPa) |
| --- | --- | --- | --- |
| 600 | Parabola, as above | 105.2 | 21.8 |
| 600 | Cubic | 124.3 | 18.6 |
| 600 | Quartic | 125.7 | 18.1 |

So these quasi-harmonic values hang on the fit's order, which no bar covers. The higher orders also follow the noise more, so they don't replace the parabola's.

## Thermal conductivity of the lattice of polymorph S52

The phonons here are calculated in the learned interatomic potential that was used for the structure search.

Phonons carry heat in two ways. Each mode travels as a particle until it is scattered, which gives κ = Σ c·v·v·τ/V from its heat capacity c, group velocity v and lifetime τ. Where branches lie closer together than their widths, heat also passes between them like a wave. That second part, the coherence, comes from the terms of the Green–Kubo formula that join two different branches at one wave vector, each weighted by a Lorentzian of their difference in frequency with the sum of their widths. It is negligible in simple crystals, but its share grows with temperature, and it can dominate in large or soft cells. Both need the modes' widths, and so the cubic part of the energy.

### Polymorph S52

The structure (34 atoms in the primitive cell) is at rest in the potential, and its harmonic constants come from a supercell of 408 atoms.

#### How anharmonic it is

Six supercells were drawn at each temperature from the harmonic phonons' own distribution of displacements, with zero-point motion and without modes under 0.3 THz. The measure is the rms of the force that the harmonic constants miss, over the rms of the whole force. Perturbation theory is taken here to be rough where that passes 0.4.

| T (K) | All atoms | F | Co | Mo |
| --- | --- | --- | --- | --- |
| 100 | 0.206 | 0.196 | 0.302 | 0.204 |
| 300 | 0.304 | 0.313 | 0.402 | 0.264 |
| 600 | 0.422 | 0.436 | 0.615 | 0.336 |

#### Third-order force constants

Each atom of the primitive cell was moved by ±0.03 Å along each axis, together with each atom within 5.15 Å of it, in a supercell of 136 atoms. That took 52,704 supercells. From the force F on a third atom, Φ = −[F(+,+) − F(+,−) − F(−,+) + F(−,−)]/(4h²), where h is the step. The constants were kept for the 30,796 ordered sets of three atoms, the first in the primitive cell, that all lie within that range of one another. They should not depend on the order of the three, and averaging over the orders changed them by 0.34%. They should also sum to zero over any one atom, since moving the whole crystal costs nothing. The cut-off breaks that rule slightly, and restoring it changed them by 1.55%.

#### Widths

A mode decays into two others, or merges with one, at a rate given by the golden rule, and its width is that rate over 2π. The sum runs over a mesh of 160 wave vectors, of which 53 are distinct, with tetrahedra for the conservation of energy. Natural isotopes add a width that doesn't depend on temperature. Widths here are full widths in THz, and a lifetime is τ = 1/(2π × width). These are the optical modes at Γ. The rule fails for a mode that is wider than its frequency, and overstates the isotopes' width in a flat branch. No separate long-range electric term is added to the phonons, so the splitting of longitudinal from transverse optical modes is missing at Γ and rough near it.

| Mode | THz | Width at 100 K | 300 K | 600 K | From isotopes | Lifetime at 300 K (ps) |
| --- | --- | --- | --- | --- | --- | --- |
| 4 | 1.03 | 0.0285 | 0.1052 | 0.2159 | 0.0000 | 1.51 |
| 5 | 1.26 | 0.1028 | 0.3447 | 0.6990 | 0.0000 | 0.462 |
| 6 | 1.77 | 0.0216 | 0.0777 | 0.1591 | 0.0001 | 2.05 |
| 7 | 2.01 | 0.7075 | overdamped | overdamped | 0.0001 | overdamped |
| 8 | 2.12 | 0.0481 | 0.1741 | 0.3568 | 0.0001 | 0.914 |
| 9 | 2.34 | 0.0783 | 0.2483 | 0.5012 | 0.0002 | 0.640 |
| 10 | 2.48 | 0.0759 | 0.2691 | 0.5507 | 0.0000 | 0.591 |
| 11 | 2.62 | 0.0465 | 0.1702 | 0.3503 | 0.0001 | 0.935 |
| 12 | 2.64 | 0.2233 | 0.7059 | 1.4257 | 0.0001 | 0.225 |
| 13 | 2.77 | 0.0565 | 0.2117 | 0.4365 | 0.0001 | 0.752 |
| 14 | 2.99 | 0.0646 | 0.2155 | 0.4377 | 0.0004 | 0.737 |
| 15 | 3.05 | 0.0404 | 0.1491 | 0.3067 | 0.0000 | 1.07 |
| 16 | 3.29 | 0.0532 | 0.1958 | 0.4039 | 0.0003 | 0.811 |
| 17 | 3.44 | 0.1154 | 0.3795 | 0.7697 | 0.0001 | 0.419 |
| 18 | 3.50 | 0.0609 | 0.2144 | 0.4399 | 0.0001 | 0.742 |
| 19 | 3.61 | 0.0484 | 0.1772 | 0.3644 | 0.0002 | 0.897 |
| 20 | 3.78 | 0.1128 | 0.3559 | 0.7199 | 0.0002 | 0.447 |
| 21 | 3.97 | 0.0854 | 0.3079 | 0.6318 | 0.0000 | 0.517 |
| 22 | 4.06 | 0.0916 | 0.3318 | 0.6811 | 0.0000 | 0.480 |
| 23 | 4.15 | 0.0997 | 0.3345 | 0.6827 | 0.0003 | 0.475 |
| 24 | 4.40 | 0.1124 | 0.3766 | 0.7690 | 0.0001 | 0.422 |
| 25 | 4.58 | 0.0988 | 0.3446 | 0.7079 | 0.0002 | 0.462 |
| 26 | 4.67 | 0.0719 | 0.2527 | 0.5180 | 0.0001 | 0.630 |
| 27 | 4.87 | 0.0912 | 0.3112 | 0.6358 | 0.0002 | 0.511 |
| 28 | 4.93 | 0.0848 | 0.2945 | 0.6043 | 0.0000 | 0.540 |
| 29 | 4.94 | 0.1038 | 0.3450 | 0.7057 | 0.0003 | 0.461 |
| 30 | 5.00 | 0.0997 | 0.3509 | 0.7206 | 0.0001 | 0.453 |
| 31 | 5.06 | 0.1035 | 0.3492 | 0.7107 | 0.0001 | 0.456 |
| 32 | 5.19 | 0.1076 | 0.3524 | 0.7177 | 0.0000 | 0.452 |
| 33 | 5.43 | 0.0505 | 0.1791 | 0.3681 | 0.0003 | 0.887 |
| 34 | 5.51 | 0.1095 | 0.3481 | 0.7060 | 0.0003 | 0.457 |
| 35 | 5.64 | 0.1005 | 0.3374 | 0.6915 | 0.0000 | 0.472 |
| 36 | 5.68 | 0.1083 | 0.3590 | 0.7326 | 0.0002 | 0.443 |
| 37 | 5.80 | 0.0564 | 0.1894 | 0.3887 | 0.0005 | 0.838 |
| 38 | 6.06 | 0.1070 | 0.3295 | 0.6652 | 0.0004 | 0.482 |
| 39 | 6.22 | 0.1053 | 0.3375 | 0.6852 | 0.0003 | 0.471 |
| 40 | 6.23 | 0.0657 | 0.2130 | 0.4328 | 0.0002 | 0.746 |
| 41 | 6.25 | 0.0766 | 0.2645 | 0.5451 | 0.0003 | 0.601 |
| 42 | 6.48 | 0.0778 | 0.2605 | 0.5330 | 0.0000 | 0.611 |
| 43 | 6.53 | 0.1255 | 0.4145 | 0.8465 | 0.0005 | 0.383 |
| 44 | 6.64 | 0.0874 | 0.3023 | 0.6251 | 0.0014 | 0.524 |
| 45 | 6.73 | 0.0751 | 0.2507 | 0.5167 | 0.0007 | 0.633 |
| 46 | 6.87 | 0.1102 | 0.3482 | 0.7077 | 0.0002 | 0.457 |
| 47 | 7.13 | 0.1143 | 0.3525 | 0.7146 | 0.0006 | 0.451 |
| 48 | 7.28 | 0.1411 | 0.4335 | 0.8765 | 0.0003 | 0.367 |
| 49 | 7.45 | 0.1214 | 0.4025 | 0.8235 | 0.0001 | 0.395 |
| 50 | 7.69 | 0.1611 | 0.4865 | 0.9876 | 0.0009 | 0.327 |
| 51 | 7.97 | 0.1312 | 0.4138 | 0.8452 | 0.0002 | 0.384 |
| 52 | 8.04 | 0.1870 | 0.5744 | 1.1707 | 0.0001 | 0.277 |
| 53 | 8.23 | 0.1885 | 0.5533 | 1.1208 | 0.0007 | 0.287 |
| 54 | 8.24 | 0.1256 | 0.3510 | 0.7060 | 0.0005 | 0.453 |
| 55 | 8.41 | 0.1419 | 0.4459 | 0.9217 | 0.0012 | 0.356 |
| 56 | 8.54 | 0.1327 | 0.4027 | 0.8215 | 0.0002 | 0.395 |
| 57 | 8.62 | 0.1956 | 0.5688 | 1.1532 | 0.0003 | 0.280 |
| 58 | 8.66 | 0.1316 | 0.3833 | 0.7766 | 0.0003 | 0.415 |
| 59 | 8.73 | 0.1807 | 0.5268 | 1.0713 | 0.0010 | 0.302 |
| 60 | 8.89 | 0.1367 | 0.4003 | 0.8105 | 0.0006 | 0.397 |
| 61 | 8.95 | 0.2312 | 0.6426 | 1.2959 | 0.0017 | 0.247 |
| 62 | 9.02 | 0.1620 | 0.4819 | 0.9798 | 0.0005 | 0.330 |
| 63 | 9.35 | 0.2424 | 0.6637 | 1.3345 | 0.0004 | 0.240 |
| 64 | 9.62 | 0.1172 | 0.3489 | 0.7093 | 0.0040 | 0.451 |
| 65 | 9.76 | 0.1618 | 0.4538 | 0.9139 | 0.0005 | 0.350 |
| 66 | 10.05 | 0.1573 | 0.4611 | 0.9378 | 0.0012 | 0.344 |
| 67 | 10.26 | 0.1343 | 0.3834 | 0.7749 | 0.0038 | 0.411 |
| 68 | 10.57 | 0.1428 | 0.4071 | 0.8211 | 0.0061 | 0.385 |
| 69 | 10.87 | 0.1823 | 0.5422 | 1.1067 | 0.0046 | 0.291 |
| 70 | 11.01 | 0.1834 | 0.4827 | 0.9622 | 0.0034 | 0.327 |
| 71 | 11.08 | 0.1753 | 0.4586 | 0.9176 | 0.0028 | 0.345 |
| 72 | 11.78 | 0.2068 | 0.5797 | 1.1603 | 0.0003 | 0.274 |
| 73 | 11.79 | 0.1689 | 0.4144 | 0.8174 | 0.0019 | 0.382 |
| 74 | 12.27 | 0.1689 | 0.4250 | 0.8393 | 0.0000 | 0.375 |
| 75 | 12.55 | 0.2145 | 0.5945 | 1.1984 | 0.0000 | 0.268 |
| 76 | 13.00 | 0.1232 | 0.2990 | 0.5887 | 0.0004 | 0.532 |
| 77 | 13.15 | 0.1837 | 0.4365 | 0.8524 | 0.0069 | 0.359 |
| 78 | 13.35 | 0.4503 | 1.0739 | 2.0994 | 0.0001 | 0.148 |
| 79 | 14.56 | 0.2196 | 0.4912 | 0.9521 | 0.0037 | 0.322 |
| 80 | 14.68 | 0.2387 | 0.5245 | 1.0138 | 0.0000 | 0.303 |
| 81 | 15.38 | 0.2615 | 0.5495 | 1.0488 | 0.0028 | 0.288 |
| 82 | 15.51 | 0.2250 | 0.4793 | 0.9170 | 0.0090 | 0.326 |
| 83 | 15.60 | 0.1400 | 0.3484 | 0.6882 | 0.0004 | 0.456 |
| 84 | 15.66 | 0.1529 | 0.4144 | 0.8266 | 0.0008 | 0.383 |
| 85 | 15.79 | 0.2414 | 0.5036 | 0.9624 | 0.0010 | 0.315 |
| 86 | 15.93 | 0.1624 | 0.3386 | 0.6455 | 0.0051 | 0.463 |
| 87 | 16.03 | 0.1425 | 0.3318 | 0.6481 | 0.0002 | 0.479 |
| 88 | 16.16 | 0.0969 | 0.2530 | 0.5041 | 0.0034 | 0.621 |
| 89 | 16.55 | 0.2254 | 0.4585 | 0.8702 | 0.0007 | 0.347 |
| 90 | 16.68 | 0.2506 | 0.5690 | 1.1038 | 0.0032 | 0.278 |
| 91 | 16.91 | 0.0942 | 0.1933 | 0.3673 | 0.0180 | 0.753 |
| 92 | 16.92 | 0.1344 | 0.2738 | 0.5193 | 0.0155 | 0.550 |
| 93 | 17.27 | 0.2789 | 0.5095 | 0.9427 | 0.0001 | 0.312 |
| 94 | 17.44 | 0.2776 | 0.6199 | 1.1912 | 0.0041 | 0.255 |
| 95 | 17.87 | 0.2325 | 0.4319 | 0.8004 | 0.0034 | 0.366 |
| 96 | 18.32 | 0.1318 | 0.2736 | 0.5179 | 0.0053 | 0.571 |
| 97 | 18.37 | 0.2160 | 0.4327 | 0.8116 | 0.0019 | 0.366 |
| 98 | 18.52 | 0.0911 | 0.2214 | 0.4332 | 0.0022 | 0.712 |
| 99 | 18.79 | 0.3258 | 0.6784 | 1.2842 | 0.0004 | 0.234 |
| 100 | 18.97 | 0.2727 | 0.5090 | 0.9396 | 0.0004 | 0.312 |
| 101 | 19.84 | 0.3431 | 0.7331 | 1.3842 | 0.0000 | 0.217 |
| 102 | 20.65 | 0.2001 | 0.3810 | 0.7018 | 0.0000 | 0.418 |

Over the whole mesh at 300 K, with the branches numbered by frequency and the means weighted by heat capacity:

| Branch | Mean THz | Heat capacity (kJ/(m³ K)) | Mean speed (km/s) | Mean width (THz) | Particle conductivity (mW/(m K)) |
| --- | --- | --- | --- | --- | --- |
| 1 | 0.99 | 31.0 | 1.190 | 0.4858 | 34.8 |
| 2 | 1.40 | 31.0 | 1.387 | 0.2131 | 36.3 |
| 3 | 1.62 | 30.9 | 1.588 | 0.3068 | 38.3 |
| 4 | 1.78 | 31.1 | 1.533 | 0.2298 | 57.2 |
| 5 | 1.96 | 31.0 | 1.281 | 0.3050 | 18.6 |
| 6 | 2.15 | 31.0 | 1.043 | 0.3939 | 11.9 |
| 7 | 2.32 | 30.9 | 0.753 | 0.3209 | 4.4 |
| 8 | 2.43 | 30.9 | 0.848 | 0.2462 | 6.9 |
| 9 | 2.55 | 30.9 | 0.826 | 0.2219 | 8.0 |
| 10 | 2.68 | 30.8 | 0.633 | 0.2609 | 3.5 |
| 11 | 2.79 | 30.8 | 0.646 | 0.2272 | 4.6 |
| 12 | 2.89 | 30.7 | 0.581 | 0.2217 | 3.6 |
| 13 | 3.01 | 30.7 | 0.609 | 0.2589 | 2.8 |
| 14 | 3.13 | 30.6 | 0.641 | 0.2620 | 3.2 |
| 15 | 3.26 | 30.6 | 0.604 | 0.2458 | 3.1 |
| 16 | 3.39 | 30.5 | 0.531 | 0.2582 | 2.2 |
| 17 | 3.55 | 30.5 | 0.561 | 0.2908 | 2.3 |
| 18 | 3.69 | 30.4 | 0.556 | 0.2871 | 2.3 |
| 19 | 3.84 | 30.3 | 0.506 | 0.2958 | 1.8 |
| 20 | 3.96 | 30.3 | 0.495 | 0.2741 | 1.9 |
| 21 | 4.05 | 30.2 | 0.481 | 0.2647 | 1.9 |
| 22 | 4.16 | 30.2 | 0.459 | 0.2738 | 1.7 |
| 23 | 4.27 | 30.1 | 0.556 | 0.2809 | 2.1 |
| 24 | 4.41 | 30.0 | 0.470 | 0.2734 | 1.7 |
| 25 | 4.52 | 30.0 | 0.515 | 0.2823 | 1.8 |
| 26 | 4.63 | 29.9 | 0.549 | 0.3030 | 2.0 |
| 27 | 4.75 | 29.8 | 0.514 | 0.3085 | 1.7 |
| 28 | 4.86 | 29.8 | 0.517 | 0.3177 | 1.6 |
| 29 | 5.00 | 29.7 | 0.463 | 0.3046 | 1.5 |
| 30 | 5.15 | 29.6 | 0.546 | 0.3244 | 1.8 |
| 31 | 5.26 | 29.5 | 0.497 | 0.3249 | 1.4 |
| 32 | 5.38 | 29.4 | 0.523 | 0.3397 | 1.6 |
| 33 | 5.50 | 29.4 | 0.462 | 0.3258 | 1.3 |
| 34 | 5.62 | 29.3 | 0.513 | 0.3077 | 1.7 |
| 35 | 5.71 | 29.2 | 0.420 | 0.3057 | 1.1 |
| 36 | 5.85 | 29.1 | 0.470 | 0.3273 | 1.3 |
| 37 | 5.98 | 29.0 | 0.467 | 0.3227 | 1.3 |
| 38 | 6.12 | 28.9 | 0.532 | 0.3515 | 1.5 |
| 39 | 6.22 | 28.8 | 0.498 | 0.3434 | 1.3 |
| 40 | 6.35 | 28.7 | 0.557 | 0.3554 | 1.6 |
| 41 | 6.47 | 28.6 | 0.482 | 0.3745 | 1.2 |
| 42 | 6.59 | 28.6 | 0.518 | 0.3830 | 1.3 |
| 43 | 6.70 | 28.5 | 0.544 | 0.3641 | 1.5 |
| 44 | 6.83 | 28.4 | 0.552 | 0.3682 | 1.5 |
| 45 | 6.92 | 28.3 | 0.482 | 0.3695 | 1.1 |
| 46 | 7.05 | 28.2 | 0.566 | 0.4034 | 1.5 |
| 47 | 7.19 | 28.1 | 0.547 | 0.3861 | 1.4 |
| 48 | 7.35 | 27.9 | 0.482 | 0.4139 | 1.0 |
| 49 | 7.47 | 27.8 | 0.409 | 0.4146 | 0.8 |
| 50 | 7.66 | 27.7 | 0.455 | 0.4410 | 0.9 |
| 51 | 7.81 | 27.5 | 0.637 | 0.4495 | 1.5 |
| 52 | 7.93 | 27.4 | 0.486 | 0.4686 | 1.0 |
| 53 | 8.04 | 27.3 | 0.564 | 0.4567 | 1.4 |
| 54 | 8.21 | 27.2 | 0.417 | 0.4424 | 0.7 |
| 55 | 8.32 | 27.1 | 0.470 | 0.4428 | 0.9 |
| 56 | 8.45 | 26.9 | 0.452 | 0.4473 | 0.8 |
| 57 | 8.55 | 26.8 | 0.381 | 0.4763 | 0.6 |
| 58 | 8.65 | 26.7 | 0.384 | 0.4783 | 0.6 |
| 59 | 8.77 | 26.6 | 0.440 | 0.4681 | 0.8 |
| 60 | 8.88 | 26.5 | 0.450 | 0.4842 | 0.8 |
| 61 | 8.99 | 26.4 | 0.416 | 0.5043 | 0.8 |
| 62 | 9.13 | 26.3 | 0.571 | 0.5132 | 1.2 |
| 63 | 9.31 | 26.1 | 0.602 | 0.4940 | 1.3 |
| 64 | 9.57 | 25.8 | 0.653 | 0.4600 | 1.6 |
| 65 | 9.81 | 25.6 | 0.425 | 0.3829 | 0.9 |
| 66 | 9.99 | 25.4 | 0.542 | 0.4071 | 1.3 |
| 67 | 10.26 | 25.1 | 0.643 | 0.4218 | 1.7 |
| 68 | 10.48 | 24.9 | 0.774 | 0.4283 | 2.4 |
| 69 | 10.71 | 24.6 | 0.861 | 0.4776 | 2.7 |
| 70 | 10.93 | 24.4 | 0.560 | 0.4900 | 1.4 |
| 71 | 11.10 | 24.2 | 0.504 | 0.3990 | 1.4 |
| 72 | 11.35 | 23.9 | 0.975 | 0.4382 | 4.0 |
| 73 | 11.50 | 23.8 | 0.679 | 0.5088 | 1.4 |
| 74 | 11.88 | 23.4 | 1.066 | 0.4101 | 5.1 |
| 75 | 12.46 | 22.7 | 0.520 | 0.5499 | 0.8 |
| 76 | 13.02 | 22.1 | 0.323 | 0.4744 | 0.4 |
| 77 | 13.12 | 22.0 | 0.417 | 0.5002 | 0.6 |
| 78 | 13.53 | 21.5 | 0.678 | 0.7002 | 1.3 |
| 79 | 14.11 | 20.8 | 0.940 | 0.5033 | 2.6 |
| 80 | 14.67 | 20.2 | 0.537 | 0.5314 | 0.9 |
| 81 | 15.02 | 19.8 | 1.033 | 0.4085 | 3.5 |
| 82 | 15.17 | 19.6 | 0.928 | 0.4526 | 2.7 |
| 83 | 15.37 | 19.3 | 0.739 | 0.5351 | 1.3 |
| 84 | 15.61 | 19.1 | 0.554 | 0.4807 | 0.9 |
| 85 | 15.88 | 18.8 | 0.474 | 0.3715 | 0.8 |
| 86 | 16.02 | 18.6 | 0.557 | 0.4004 | 1.3 |
| 87 | 16.30 | 18.3 | 0.485 | 0.3967 | 0.7 |
| 88 | 16.50 | 18.1 | 0.657 | 0.4274 | 1.5 |
| 89 | 16.63 | 17.9 | 0.477 | 0.4340 | 0.6 |
| 90 | 16.78 | 17.7 | 0.486 | 0.4256 | 0.8 |
| 91 | 16.91 | 17.6 | 0.462 | 0.4032 | 0.6 |
| 92 | 17.11 | 17.4 | 0.580 | 0.4298 | 0.9 |
| 93 | 17.42 | 17.0 | 0.507 | 0.4999 | 0.6 |
| 94 | 17.84 | 16.5 | 0.826 | 0.5253 | 1.6 |
| 95 | 18.11 | 16.2 | 0.865 | 0.4769 | 1.7 |
| 96 | 18.43 | 15.9 | 0.841 | 0.3591 | 2.2 |
| 97 | 18.60 | 15.7 | 0.681 | 0.4183 | 1.1 |
| 98 | 18.78 | 15.5 | 0.554 | 0.4030 | 0.9 |
| 99 | 18.95 | 15.3 | 0.557 | 0.5185 | 0.9 |
| 100 | 19.33 | 14.9 | 0.933 | 0.4775 | 1.8 |
| 101 | 19.75 | 14.5 | 0.224 | 0.6542 | 0.1 |
| 102 | 21.15 | 13.0 | 1.001 | 0.4191 | 1.8 |

The heat capacity comes to 2.61 MJ/(m³ K), and the last column to 0.363 W/(m K). The mean mode moves at 0.62 km/s and has a width of 0.38 THz, against a mean spacing between branches of 21.61/102 = 0.21 THz. Weighted by the particle conductivity, the median speed is 1.58 km/s, the median lifetime 0.86 ps and the median mean free path 1.2 nm.

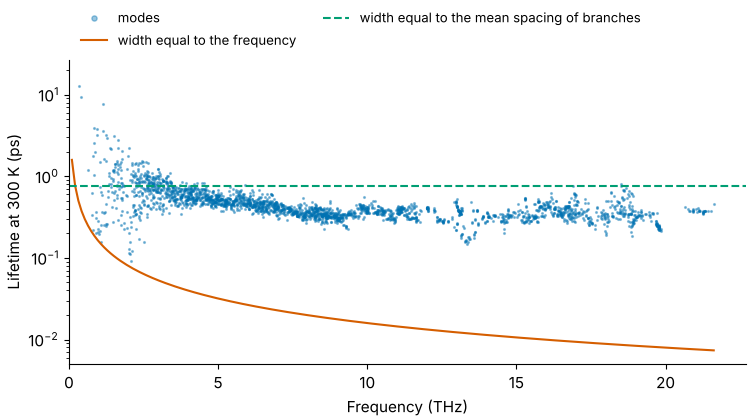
The lifetimes at 300 K of 2,500 modes of S52, picked at random from the mesh's distinct wave vectors. Modes below the dashed line overlap their neighbours, as do some above it where branches crowd. Below the solid line a mode would hardly oscillate, and none of those drawn lies there.

#### The conductivity

Conductivities are in W/(m K). x, y and z are the Cartesian axes in which the conventional cell's unit vectors are a = (1.000, 0.000, 0.003), b = (0.000, −1.000, 0.000), c = (−0.001, 0.000, −1.000).

| T (K) | xx | yy | zz | yz | xz | xy | Mean as particles | Mean between branches | Mean in total | Width ÷ frequency, capped at 100%, mean by heat capacity |
| --- | --- | --- | --- | --- | --- | --- | --- | --- | --- | --- |
| 50 | 1.787 | 2.324 | 2.180 | 0.000 | −0.021 | 0.000 | 2.006 | 0.090 | 2.097 | 1.6% |
| 100 | 1.050 | 1.366 | 1.361 | 0.000 | −0.004 | 0.000 | 0.955 | 0.304 | 1.259 | 2.7% |
| 150 | 0.962 | 1.216 | 1.215 | 0.000 | 0.004 | 0.000 | 0.656 | 0.475 | 1.131 | 3.7% |
| 200 | 0.961 | 1.180 | 1.168 | 0.000 | 0.008 | 0.000 | 0.513 | 0.590 | 1.103 | 4.7% |
| 300 | 0.983 | 1.155 | 1.118 | 0.000 | 0.012 | 0.000 | 0.363 | 0.722 | 1.085 | 6.7% |
| 400 | 0.995 | 1.135 | 1.077 | 0.000 | 0.013 | 0.000 | 0.282 | 0.787 | 1.069 | 8.6% |
| 500 | 0.999 | 1.117 | 1.042 | 0.000 | 0.013 | 0.000 | 0.230 | 0.823 | 1.053 | 10.5% |
| 600 | 1.000 | 1.100 | 1.012 | 0.000 | 0.012 | 0.000 | 0.194 | 0.843 | 1.037 | 12.4% |
| 750 | 0.998 | 1.077 | 0.974 | 0.000 | 0.012 | 0.000 | 0.156 | 0.860 | 1.016 | 15.2% |
| 900 | 0.994 | 1.058 | 0.943 | 0.000 | 0.011 | 0.000 | 0.131 | 0.867 | 0.998 | 17.9% |

At 300 K the principal values are 0.982, 1.12 and 1.15, and the terms between branches give 67% of the mean. From 300 to 600 K the mean goes as T to the power −0.07, where particles with a classical heat capacity would give −1. The value at 50 K hangs on few modes, and is the least sure.

With the heat capacity C, the mean conductivity gives the diffusivity κ/C, which sets how fast a change of temperature spreads, and the effusivity √(κC), which sets how much heat a surface takes up.

| T (K) | κ (W/(m K)) | C (MJ/(m³ K)) | Diffusivity (mm²/s) | Effusivity (W √s/(m² K)) |
| --- | --- | --- | --- | --- |
| 100 | 1.26 | 1.25 | 1.00 | 1260 |
| 300 | 1.09 | 2.61 | 0.415 | 1680 |
| 600 | 1.04 | 3.02 | 0.344 | 1770 |

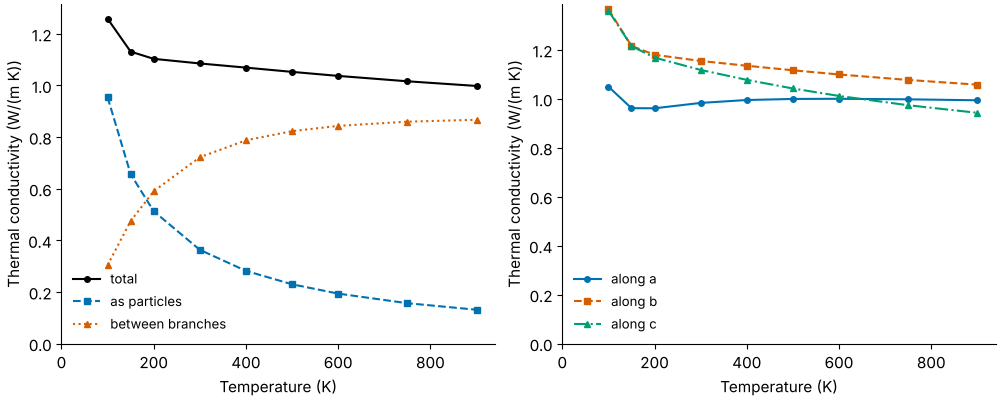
The lattice's thermal conductivity of S52, from the first run (on a mesh, with Lorentzian lines), as the mean over directions with its two parts (left), and in total along the conventional cell's axes (right).

#### Which phonons carry it

| Frequency (THz) | Particle conductivity at 300 K (mW/(m K)) |
| --- | --- |
| 0.00 to 1.08 | 52.3 |
| 1.08 to 2.16 | 140.5 |
| 2.16 to 3.24 | 41.9 |
| 3.24 to 4.32 | 18.4 |
| 4.32 to 5.40 | 14.9 |
| 5.40 to 6.49 | 12.1 |
| 6.49 to 7.57 | 11.1 |
| 7.57 to 8.65 | 8.2 |
| 8.65 to 9.73 | 6.8 |
| 9.73 to 10.81 | 9.4 |
| 10.81 to 11.89 | 8.7 |
| 11.89 to 12.97 | 4.9 |
| 12.97 to 14.05 | 3.7 |
| 14.05 to 15.13 | 6.1 |
| 15.13 to 16.21 | 6.6 |
| 16.21 to 17.29 | 5.0 |
| 17.29 to 18.38 | 4.7 |
| 18.38 to 19.46 | 5.6 |
| 19.46 to 20.54 | 0.6 |
| 20.54 to 21.62 | 1.8 |

| Mean free path up to (nm) | Share of the particle conductivity |
| --- | --- |
| 0.12 | 0.8% |
| 0.24 | 7.2% |
| 0.48 | 29.0% |
| 0.96 | 46.5% |
| 1.9 | 56.7% |
| 3.9 | 73.4% |
| 7.7 | 81.3% |
| 15 | 89.0% |
| 31 | 91.0% |

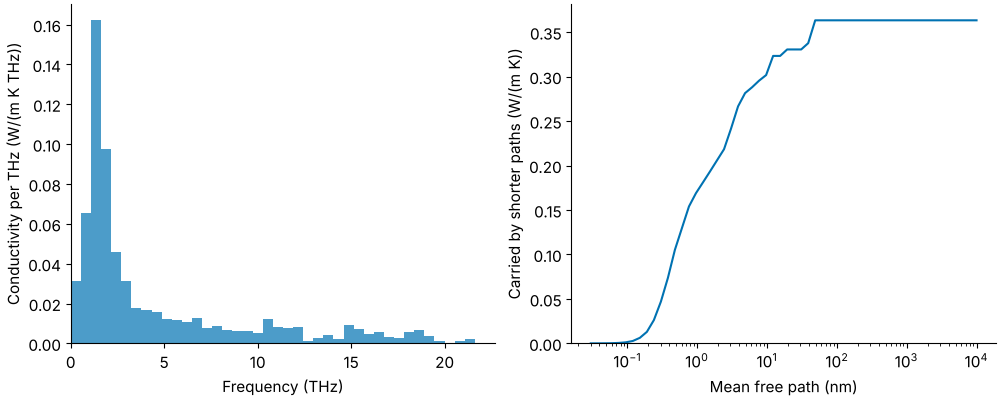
Which phonons of S52 carry the particle part of the conductivity at 300 K, by frequency (left) and accumulated over mean free path (right). Half of it comes from under 2.0 THz, and half from paths shorter than 1.2 nm.

Walls a distance L apart add a rate of about v/L to each mode. This is the mean conductivity with them, taking the terms between branches as unchanged, beside that of an isotopically pure crystal.

| T (K) | Large crystal | L = 10 nm | L = 30 nm | L = 100 nm | L = 1,000 nm | No isotopes |
| --- | --- | --- | --- | --- | --- | --- |
| 100 | 1.26 | 0.795 | 0.960 | 1.10 | 1.23 | 1.26 |
| 300 | 1.09 | 1.01 | 1.04 | 1.07 | 1.08 | 1.09 |
| 600 | 1.04 | 1.01 | 1.02 | 1.03 | 1.04 | 1.04 |

#### Convergence

At 300 K, as means over directions in W/(m K):

| Run | Wave vectors | Range of the constants (Å) | As particles | Between branches | Total |
| --- | --- | --- | --- | --- | --- |
| Main | 160 | 5.15 | 0.363 | 0.722 | 1.085 |
| Coarser mesh | 72 | 5.15 | 0.327 | 0.723 | 1.050 |
| Coarser mesh and shorter range | 72 | 4.23 | 0.317 | 0.725 | 1.043 |

The bar below also uses the test against r²SCAN+rVV10 that was made for the thermal expansion, in which the potential's harmonic forces were 0.97 times DFT's, and its anharmonic ones 0.97 times.

The runs' differences give an error bar on the mean at 300 K. Where the finer mesh gives more, what a mesh misses is taken to go as its spacing. The particle part goes as the harmonic constants to the power 3.5, over the square of the cubic ones, and the coherence roughly as the root of the harmonic ones. Scaling each set to match DFT's forces gives the last two rows.

| Source | Arithmetic | Change (W/(m K)) |
| --- | --- | --- |
| Mesh, carried on to an endless one | (1.085 − 1.050)/(∛(160/72) − 1) | 0.115 |
| Range of the constants | 1.043 − 1.050 | −0.007 |
| The potential against DFT, in the particle part | 0.363 × (0.97²/0.97^3.5 − 1) | 0.017 |
| The potential against DFT, in the coherence | 0.722 × (1/√0.97 − 1) | 0.011 |

The root of the sum of their squares is 0.117 W/(m K).

A finite mesh misses the longest sound waves, and relaxation times treat collisions that keep the crystal momentum as if they resisted the flow. Both tend to make the value too low, and leaving out four-phonon scattering and defects makes it too high.

### The polymorph's values

At 300 K the mean is 1.09 ± 0.12 W/(m K). That bar is the mean's alone, and covers the mesh and the range of the third-order constants, and the potential's difference from DFT. It doesn't cover the harmonic supercell's size, four-phonon scattering, the shift of frequencies with temperature or defects, which may matter more.

At 300 K S52 conducts 0.983, 1.15 and 1.12 W/(m K) along its conventional axes a, b and c. Half of its particle part comes from mean free paths under 1.2 nm, and grains of 30 nm would bring the mean down to 1.04 W/(m K).

The potential has no spins, so magnetic order, its heat capacity and its coupling to the lattice are left out. In S52 42% of the rms force at 600 K isn't harmonic, so its values at that temperature and above are rough. For Co in S52 40% of the rms force isn't harmonic at 300 K, so that element's motion is rough from there. No separate long-range electric term is added to the phonons, so the splitting of longitudinal from transverse optical modes is missing at Γ and rough near it. The values are for a perfect crystal, and assume that the phase survives at each temperature.



## Inelastic neutron scattering of polymorph S52

The phonons here are calculated in the learned interatomic potential that was used for the structure search.

A neutron that creates a phonon loses that phonon's energy, so the scattering at each momentum transfer Q maps the spectrum. For one mode of angular frequency ω and eigenvector e, the strength is |Σ b·exp(−Q·U·Q/2)·(Q·e)/√m|²·(n + 1)·ħ/(2ω). Σ runs over the primitive cell's N atoms, b is the natural element's coherent scattering length in pymatgen's table, U the atom's mean square displacement, m its mass and n the mode's occupation. The dynamical matrix is taken at Q with the atoms' positions in its phases, so e already holds the phase factor through which the atoms interfere. S(Q, E) is the sum of the strengths in an energy bin, averaged over the directions of Q, and divided by N and by the bin's width. Modes under 0.1 THz are left out.

### Polymorph S52

The phonons are the learned potential's, from a supercell of 408 atoms. In each of 40 shells of Q, 0.25 1/Å thick, 100 vectors were drawn at random. The table gives S(Q, E) in thousandths of fm² per meV and atom, averaged over ranges of Q in 1/Å. Empty rows are skipped. Below the optical modes the scattering comes from few of the vectors, and is the least sure. Warming fills the low modes, but its thermal factor also weakens every one-phonon line, so the warm spectrum can lie under the cold one at high energies.

| Energy (meV) | 20 K, Q 0 to 2 | 20 K, Q 2 to 4 | 20 K, Q 4 to 6 | 20 K, Q 6 to 8 | 20 K, Q 8 to 10 | 300 K, Q 2 to 10 |
| --- | --- | --- | --- | --- | --- | --- |
| 0.0 to 2.3 | 0.2 | 10.0 | 11.5 | 15.4 | 28.9 | 105.9 |
| 2.3 to 4.6 | 2.0 | 29.0 | 63.6 | 109.7 | 155.0 | 302.6 |
| 4.6 to 7.0 | 2.0 | 35.7 | 75.0 | 144.8 | 187.5 | 259.9 |
| 7.0 to 9.3 | 2.3 | 41.1 | 90.4 | 164.0 | 228.1 | 237.2 |
| 9.3 to 11.6 | 2.6 | 53.2 | 113.6 | 204.7 | 296.8 | 251.1 |
| 11.6 to 13.9 | 2.4 | 39.6 | 91.1 | 162.7 | 228.3 | 168.8 |
| 13.9 to 16.3 | 2.0 | 28.4 | 69.3 | 121.1 | 162.2 | 109.0 |
| 16.3 to 18.6 | 2.7 | 30.3 | 75.4 | 129.0 | 170.5 | 106.7 |
| 18.6 to 20.9 | 2.5 | 23.7 | 58.1 | 108.1 | 143.7 | 78.9 |
| 20.9 to 23.2 | 2.6 | 20.6 | 50.2 | 90.6 | 124.6 | 63.3 |
| 23.2 to 25.6 | 2.8 | 20.6 | 49.7 | 90.9 | 122.4 | 59.8 |
| 25.6 to 27.9 | 2.6 | 18.0 | 44.0 | 79.1 | 109.6 | 50.6 |
| 27.9 to 30.2 | 2.5 | 15.6 | 38.4 | 66.9 | 91.7 | 41.2 |
| 30.2 to 32.5 | 2.1 | 12.8 | 30.1 | 54.6 | 80.4 | 32.5 |
| 32.5 to 34.9 | 2.4 | 14.6 | 34.4 | 62.2 | 87.8 | 35.8 |
| 34.9 to 37.2 | 2.7 | 14.6 | 36.3 | 64.2 | 93.0 | 36.1 |
| 37.2 to 39.5 | 1.3 | 7.7 | 20.0 | 34.5 | 49.1 | 19.0 |
| 39.5 to 41.8 | 0.9 | 6.6 | 14.9 | 28.5 | 41.4 | 15.7 |
| 41.8 to 44.1 | 0.7 | 5.6 | 12.4 | 24.2 | 32.2 | 12.7 |
| 44.1 to 46.5 | 1.0 | 6.3 | 15.7 | 27.9 | 41.3 | 15.2 |
| 46.5 to 48.8 | 0.9 | 4.6 | 12.6 | 22.1 | 31.5 | 11.6 |
| 48.8 to 51.1 | 0.3 | 1.4 | 3.8 | 7.2 | 10.8 | 4.0 |
| 51.1 to 53.4 | 0.3 | 2.1 | 6.2 | 9.6 | 13.7 | 5.3 |
| 53.4 to 55.8 | 1.2 | 4.3 | 13.7 | 23.6 | 32.7 | 11.1 |
| 55.8 to 58.1 | 0.3 | 2.5 | 6.2 | 10.3 | 15.5 | 5.6 |
| 58.1 to 60.4 | 0.3 | 1.7 | 5.0 | 8.1 | 11.0 | 4.3 |
| 60.4 to 62.7 | 0.6 | 3.9 | 10.5 | 16.2 | 26.2 | 9.6 |
| 62.7 to 65.1 | 1.1 | 4.2 | 13.7 | 21.0 | 35.6 | 12.5 |
| 65.1 to 67.4 | 0.8 | 4.3 | 13.3 | 21.6 | 32.4 | 12.1 |
| 67.4 to 69.7 | 0.8 | 6.0 | 17.5 | 29.3 | 43.8 | 15.8 |
| 69.7 to 72.0 | 0.6 | 3.8 | 10.6 | 18.5 | 27.3 | 9.8 |
| 72.0 to 74.4 | 0.6 | 2.4 | 6.7 | 12.0 | 19.0 | 6.4 |
| 74.4 to 76.7 | 0.7 | 3.0 | 8.5 | 14.0 | 22.6 | 7.7 |
| 76.7 to 79.0 | 1.3 | 4.5 | 12.3 | 21.4 | 34.4 | 11.5 |
| 79.0 to 81.3 | 0.4 | 1.2 | 3.5 | 5.5 | 9.1 | 3.1 |
| 81.3 to 83.6 | 0.6 | 1.5 | 4.2 | 7.4 | 10.9 | 3.6 |
| 83.6 to 86.0 | 0.0 | 0.1 | 0.2 | 0.4 | 0.5 | 0.2 |
| 86.0 to 88.3 | 0.3 | 0.9 | 2.6 | 4.5 | 6.7 | 2.2 |
| 88.3 to 90.6 | 0.1 | 0.3 | 0.8 | 1.2 | 2.0 | 0.7 |

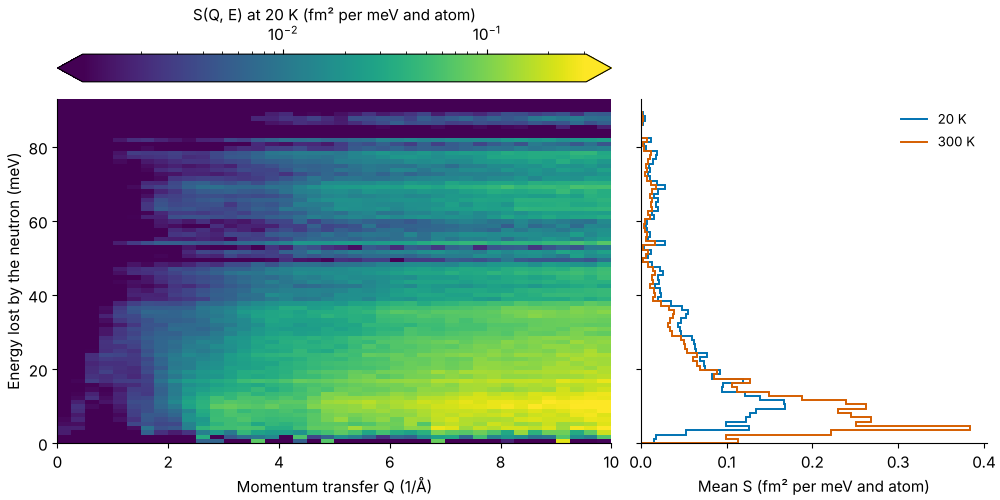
The coherent one-phonon scattering by a powder of S52 at 20 K (left, on a logarithmic scale), and its mean over Q from 2 to 10 1/Å at two temperatures (right). The speckle comes from sampling 100 vectors in each shell of Q.

These are the peaks of the mean spectrum at 20 K. A peak is a bin, 1.16 meV wide, that stands over three combined standard errors above the dip between it and any higher one. The search starts after the first bin that lies wholly above 0.1 THz, and at most the ten highest are listed.

| Energy (meV) | THz | S (fm² per meV and atom) | Standard error of S over ten batches of directions |
| --- | --- | --- | --- |
| 4.1 | 0.98 | 0.1262 | ±0.0056 |
| 9.9 | 2.39 | 0.1677 | ±0.0033 |
| 16.8 | 4.07 | 0.1194 | ±0.0019 |
| 19.2 | 4.63 | 0.0918 | ±0.0009 |
| 23.8 | 5.76 | 0.0770 | ±0.0011 |
| 35.4 | 8.57 | 0.0556 | ±0.0010 |
| 40.1 | 9.69 | 0.0237 | ±0.0008 |
| 45.9 | 11.10 | 0.0254 | ±0.0006 |
| 54.0 | 13.06 | 0.0281 | ±0.0008 |
| 69.1 | 16.71 | 0.0282 | ±0.0005 |

### Limits

As a test, six supercells were drawn from the harmonic phonons' own distribution of displacements, with zero-point motion. This is the rms force that the harmonic constants miss in them, as a share of the whole, at the first of 100, 300 and 600 K where it passes 40%. A large share need not shift an element's mean frequency much.

| T (K) | All atoms of S52 | F | Co | Mo |
| --- | --- | --- | --- | --- |
| 300 | 30% | 31% | 40% | 26% |
| 600 | 42% | 44% | 61% | 34% |

The bars cover the sampling alone. Incoherent scattering, absorption, scattering by several phonons and the modes' widths are left out, as is which Q and E an instrument can reach. In S52 42% of the rms force at 600 K isn't harmonic, so its values at that temperature and above are rough. For Co in S52 40% of the rms force isn't harmonic at 300 K, so that element's motion is rough from there. No separate long-range electric term is added to the phonons, so the splitting of longitudinal from transverse optical modes is missing at Γ and rough near it. The potential has no spins, and magnetic scattering is left out.

## Powder patterns and thermal motion of polymorph S52

DFT here is VASP in r²SCAN+rVV10.

The phonons here are calculated in the learned interatomic potential that was used for the structure search.

A powder pattern is how a laboratory would recognise the phase. The lines' places follow from the cell by Bragg's law, λ = 2d sin θ, and their strengths from the structure factor F = Σ f·exp(−2π² g·U·g)·exp(2πi g·r), summed over the atoms. Here g is the reciprocal vector of length 1/d, r an atom's place, U its tensor of mean square displacements, and f its scattering strength. For X-rays f starts at the atomic number and falls with sin θ/λ, and for neutrons it's a fixed length, which doesn't grow with the atomic number. Both come from standard tables for neutral, natural atoms. The wavelength is set to λ = 1.5406 Å (copper Kα₁) throughout.

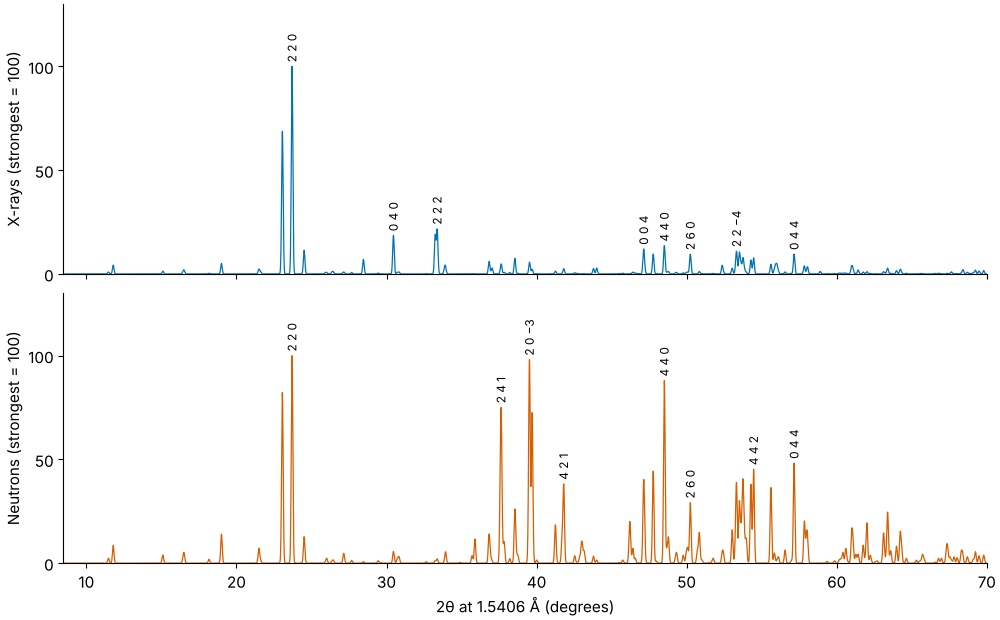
The calculated powder pattern of S52, for X-rays (top) and neutrons (bottom). Lines are given a full width of 0.12°, and some strong peaks are labelled, in the conventional cell of S52, by the reflection that adds the most at their top.

### Polymorph S52

DFT's static cell, in Cm, has a = 9.656, b = 11.701 and c = 7.670 Å, with α = 90.0°, β = 90.6° and γ = 90.0°. The thermal strain comes from the learned potential's phonons in twelve strained cells. To first order it is the elastic compliance times Σ E·γ/V, where E is a mode's energy with its zero-point part, γ its Grüneisen tensor and V the volume. At 300 K that gives 1.04%, 0.23% and 0.49% along a, b and c. The cell then has a = 9.756, b = 11.728 and c = 7.707 Å, with α = 90.0°, β = 90.3° and γ = 90.0°, which is 1.8% larger in volume. The fractional coordinates are left as DFT's.

#### Thermal motion

An atom of mass m has U = Σ E·e·e*/(m·ω²), averaged over the mesh's wave vectors and summed over the branches, where E is a mode's energy with its zero-point part and e the atom's part of its eigenvector. These come from the learned potential's harmonic phonons, on a mesh of 8×8×8. A finite mesh misses a little of the longest waves' motion. At 300 K the distinct sites have the following, in Å², with B = 8π²U for the mean.

| Element and Wyckoff letter | x | y | z | Least U | Middle | Greatest | Mean U | B |
| --- | --- | --- | --- | --- | --- | --- | --- | --- |
| F b | 0.4994 | 0.6057 | 0.5309 | 0.0070 | 0.0169 | 0.0228 | 0.0155 | 1.23 |
| F b | 0.4736 | 0.1554 | 0.1711 | 0.0075 | 0.0190 | 0.0315 | 0.0194 | 1.53 |
| F b | 0.4134 | 0.2677 | 0.8714 | 0.0090 | 0.0165 | 0.0237 | 0.0164 | 1.29 |
| F b | 0.4765 | 0.6018 | 0.1741 | 0.0069 | 0.0149 | 0.0304 | 0.0174 | 1.37 |
| F a | 0.0624 | 0.0000 | 0.8382 | 0.0069 | 0.0155 | 0.0176 | 0.0133 | 1.05 |
| F b | 0.5107 | 0.1609 | 0.5496 | 0.0064 | 0.0142 | 0.0301 | 0.0169 | 1.34 |
| F a | 0.6295 | 0.0000 | 0.3429 | 0.0063 | 0.0173 | 0.0206 | 0.0147 | 1.16 |
| F b | 0.2851 | 0.7314 | 0.3467 | 0.0091 | 0.0157 | 0.0226 | 0.0158 | 1.25 |
| F a | 0.3215 | 0.0000 | 0.0233 | 0.0071 | 0.0186 | 0.0780 | 0.0345 | 2.73 |
| F b | 0.2209 | 0.1526 | 0.6736 | 0.0068 | 0.0154 | 0.0317 | 0.0180 | 1.42 |
| F b | 0.7153 | 0.8900 | 0.0412 | 0.0070 | 0.0188 | 0.0290 | 0.0183 | 1.44 |
| F b | 0.7344 | 0.1027 | 0.6602 | 0.0063 | 0.0161 | 0.0267 | 0.0164 | 1.29 |
| F b | 0.1822 | 0.1664 | 0.0435 | 0.0066 | 0.0140 | 0.0287 | 0.0164 | 1.30 |
| F a | 0.1998 | 0.0000 | 0.3337 | 0.0078 | 0.0141 | 0.0268 | 0.0162 | 1.28 |
| F a | 0.5275 | 0.0000 | 0.8470 | 0.0063 | 0.0161 | 0.0396 | 0.0207 | 1.63 |
| F a | 0.3627 | 0.0000 | 0.5665 | 0.0062 | 0.0182 | 0.0634 | 0.0293 | 2.31 |
| Co b | 0.3623 | 0.2713 | 0.6041 | 0.0059 | 0.0077 | 0.0095 | 0.0077 | 0.61 |
| Co a | 0.5525 | 0.0000 | 0.1006 | 0.0064 | 0.0073 | 0.0135 | 0.0091 | 0.72 |
| Mo b | 0.3418 | 0.2728 | 0.1058 | 0.0055 | 0.0071 | 0.0083 | 0.0070 | 0.55 |
| Mo a | 0.1507 | 0.0000 | 0.5953 | 0.0053 | 0.0057 | 0.0067 | 0.0059 | 0.46 |
| Mo a | 0.1312 | 0.0000 | 0.0868 | 0.0052 | 0.0058 | 0.0076 | 0.0062 | 0.49 |
| Mo a | 0.5765 | 0.0000 | 0.5964 | 0.0050 | 0.0052 | 0.0053 | 0.0052 | 0.41 |

| T (K) | Mean U of F | Mean U of Co | Mean U of Mo |
| --- | --- | --- | --- |
| 0 | 0.0045 | 0.0018 | 0.0011 |
| 100 | 0.0074 | 0.0032 | 0.0024 |
| 200 | 0.0126 | 0.0056 | 0.0043 |
| 300 | 0.0181 | 0.0082 | 0.0062 |
| 400 | 0.0237 | 0.0107 | 0.0082 |
| 600 | 0.0351 | 0.0160 | 0.0123 |
| 900 | 0.0524 | 0.0239 | 0.0184 |

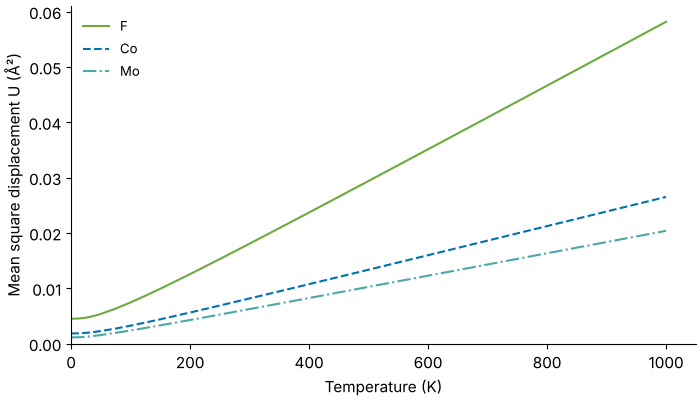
The harmonic mean square displacement along one direction in S52, averaged over directions and over each element's atoms. What remains at 0 K is zero-point motion.

#### The strongest X-ray line, worked through

For 2 2 0, d = 3.7501 Å, so 2θ = 23.71° and sin θ/λ = 0.1333 per Å. Each element's sum is over its atoms in the calculated cell of 34, and holds their phases and thermal factors.

| Element | f (electrons) | Sum, real part | Imaginary part |
| --- | --- | --- | --- |
| F | 7.83 | 0.668 | 2.429 |
| Co | 23.51 | 1.082 | 2.489 |
| Mo | 36.82 | 0.948 | 4.481 |

Adding f times each sum gives |F| = 251.2 electrons. The line's strength is |F|² times the number of equivalent reflections, 4, times the Lorentz and polarisation factor (1 + cos²2θ)/(sin²θ·cos θ) = 44.5. Neutrons have the same form without the factor 1 + cos²2θ.

#### Lines

From 2θ = 3.1° to 70°, 165 distinct reflections reach 1% of the strongest for X-rays or for neutrons. These are the 150 strongest. Reflections that overlap are listed apart.

| h k l | d (Å) | 2θ (°) | Equivalents | X-ray F (electrons) | X-ray strength (strongest = 100) | Neutron F (fm) | Neutron strength (strongest = 100) |
| --- | --- | --- | --- | --- | --- | --- | --- |
| 0 0 1 | 7.7074 | 11.47 | 2 | 16.4 | 0.9 | 5.5 | 2.4 |
| 1 1 0 | 7.5002 | 11.79 | 4 | 25.3 | 4.3 | 7.6 | 8.6 |
| 0 2 0 | 5.8641 | 15.10 | 2 | 25.7 | 1.3 | 9.3 | 3.9 |
| 1 1 −1 | 5.3858 | 16.45 | 4 | 16.1 | 0.9 | 5.3 | 2.2 |
| 1 1 1 | 5.3646 | 16.51 | 4 | 21.5 | 1.5 | 7.3 | 4.0 |
| 2 0 0 | 4.8779 | 18.17 | 2 | 15.6 | 0.3 | 7.6 | 1.8 |
| 0 2 1 | 4.6669 | 19.00 | 4 | 44.8 | 5.0 | 15.6 | 14.0 |
| 2 0 −1 | 4.1314 | 21.49 | 2 | 47.4 | 2.2 | 17.6 | 7.0 |
| 2 0 1 | 4.1122 | 21.59 | 2 | 33.1 | 1.1 | 8.2 | 1.5 |
| 0 0 2 | 3.8537 | 23.06 | 2 | 286.1 | 68.7 | 64.5 | 82.2 |
| 2 2 0 | 3.7501 | 23.71 | 4 | 251.2 | 100.0 | 51.6 | 100.0 |
| 1 3 0 | 3.6289 | 24.51 | 4 | 88.0 | 11.4 | 19.0 | 12.8 |
| 1 1 2 | 3.4222 | 26.02 | 4 | 21.2 | 0.6 | 8.4 | 2.2 |
| 1 3 1 | 3.2808 | 27.16 | 4 | 24.1 | 0.7 | 11.7 | 4.0 |
| 3 1 0 | 3.1337 | 28.46 | 4 | 80.7 | 7.0 | 5.2 | 0.7 |
| 0 4 0 | 2.9321 | 30.46 | 2 | 199.9 | 18.6 | 22.1 | 5.7 |
| 3 1 −1 | 2.9080 | 30.72 | 4 | 27.6 | 0.7 | 9.6 | 2.1 |
| 3 1 1 | 2.8979 | 30.83 | 4 | 31.5 | 0.9 | 11.5 | 3.0 |
| 2 2 −2 | 2.6929 | 33.24 | 4 | 154.6 | 18.4 | 7.6 | 1.2 |
| 2 2 2 | 2.6823 | 33.38 | 4 | 166.3 | 21.1 | 10.3 | 2.1 |
| 1 3 −2 | 2.6444 | 33.87 | 4 | 61.4 | 2.8 | 5.6 | 0.6 |
| 1 3 2 | 2.6394 | 33.94 | 4 | 58.1 | 2.5 | 16.6 | 5.2 |
| 2 4 0 | 2.5130 | 35.70 | 4 | 14.1 | 0.1 | 14.4 | 3.6 |
| 3 3 0 | 2.5001 | 35.89 | 4 | 9.4 | 0.1 | 26.0 | 11.6 |
| 4 0 0 | 2.4389 | 36.82 | 2 | 93.7 | 2.7 | 33.7 | 9.3 |
| 3 1 −2 | 2.4372 | 36.85 | 4 | 75.3 | 3.5 | 16.2 | 4.3 |
| 1 1 −3 | 2.4334 | 36.91 | 4 | 16.2 | 0.2 | 12.7 | 2.6 |
| 3 1 2 | 2.4254 | 37.03 | 4 | 66.5 | 2.7 | 2.0 | 0.1 |
| 2 4 −1 | 2.3911 | 37.59 | 4 | 32.8 | 0.6 | 42.3 | 28.3 |
| 2 4 1 | 2.3874 | 37.65 | 4 | 87.5 | 4.5 | 61.0 | 58.5 |
| 3 3 −1 | 2.3808 | 37.75 | 4 | 8.4 | 0.0 | 15.6 | 3.8 |
| 3 3 1 | 2.3753 | 37.85 | 4 | 36.9 | 0.8 | 24.6 | 9.4 |
| 0 2 3 | 2.3532 | 38.22 | 4 | 34.4 | 0.7 | 11.8 | 2.1 |
| 0 4 2 | 2.3335 | 38.55 | 4 | 116.2 | 7.5 | 40.6 | 24.8 |
| 4 0 −1 | 2.3287 | 38.63 | 2 | 2.2 | 0.0 | 24.6 | 4.5 |
| 4 0 1 | 2.3219 | 38.75 | 2 | 32.7 | 0.3 | 22.4 | 3.7 |
| 1 5 0 | 2.2807 | 39.48 | 4 | 10.5 | 0.1 | 31.3 | 14.2 |
| 2 0 −3 | 2.2779 | 39.53 | 2 | 146.2 | 5.6 | 110.9 | 88.5 |
| 2 0 3 | 2.2683 | 39.70 | 2 | 93.2 | 2.3 | 100.6 | 72.3 |
| 4 2 0 | 2.2519 | 40.00 | 4 | 17.1 | 0.2 | 10.2 | 1.5 |
| 1 5 −1 | 2.1876 | 41.23 | 4 | 19.0 | 0.2 | 20.1 | 5.4 |
| 1 5 1 | 2.1862 | 41.26 | 4 | 49.8 | 1.2 | 32.0 | 13.6 |
| 4 2 −1 | 2.1643 | 41.70 | 4 | 17.6 | 0.1 | 29.7 | 11.5 |
| 4 2 1 | 2.1588 | 41.81 | 4 | 74.2 | 2.6 | 53.3 | 37.1 |
| 2 2 −3 | 2.1234 | 42.54 | 4 | 35.9 | 0.6 | 16.8 | 3.6 |
| 2 4 −2 | 2.1075 | 42.88 | 4 | 5.2 | 0.0 | 15.3 | 2.9 |
| 2 4 2 | 2.1024 | 42.99 | 4 | 12.1 | 0.1 | 18.4 | 4.2 |
| 3 3 −2 | 2.1012 | 43.01 | 4 | 5.5 | 0.0 | 19.9 | 4.9 |
| 1 3 −3 | 2.0987 | 43.07 | 4 | 10.0 | 0.0 | 16.6 | 3.4 |
| 1 3 3 | 2.0949 | 43.15 | 4 | 16.8 | 0.1 | 11.4 | 1.6 |
| 3 3 2 | 2.0936 | 43.18 | 4 | 3.5 | 0.0 | 18.4 | 4.1 |
| 4 0 −2 | 2.0657 | 43.79 | 2 | 111.7 | 2.6 | 23.8 | 3.4 |
| 4 0 2 | 2.0561 | 44.00 | 2 | 117.2 | 2.8 | 15.7 | 1.5 |
| 3 1 3 | 1.9820 | 45.74 | 4 | 30.9 | 0.4 | 11.5 | 1.5 |
| 1 5 −2 | 1.9637 | 46.19 | 4 | 9.2 | 0.0 | 34.3 | 12.8 |
| 1 5 2 | 1.9617 | 46.24 | 4 | 21.7 | 0.2 | 30.2 | 9.9 |
| 0 6 0 | 1.9547 | 46.42 | 2 | 69.4 | 0.9 | 36.2 | 7.1 |
| 4 2 −2 | 1.9483 | 46.58 | 4 | 36.8 | 0.5 | 14.6 | 2.3 |
| 0 0 4 | 1.9268 | 47.13 | 2 | 236.9 | 10.0 | 78.1 | 32.2 |
| 5 1 0 | 1.9247 | 47.18 | 4 | 97.4 | 3.4 | 34.9 | 12.8 |
| 3 5 0 | 1.9024 | 47.77 | 4 | 166.7 | 9.6 | 65.5 | 44.3 |
| 4 4 0 | 1.8751 | 48.51 | 4 | 202.3 | 13.6 | 93.5 | 87.9 |
| 5 1 −1 | 1.8696 | 48.66 | 4 | 36.7 | 0.4 | 20.3 | 4.1 |
| 1 1 −4 | 1.8680 | 48.71 | 4 | 28.0 | 0.3 | 14.8 | 2.2 |
| 5 1 1 | 1.8651 | 48.79 | 4 | 57.5 | 1.1 | 33.9 | 11.5 |
| 3 5 −1 | 1.8483 | 49.26 | 4 | 39.9 | 0.5 | 15.6 | 2.4 |
| 3 5 1 | 1.8457 | 49.34 | 4 | 39.8 | 0.5 | 20.6 | 4.1 |
| 0 2 4 | 1.8306 | 49.77 | 4 | 42.0 | 0.6 | 19.7 | 3.8 |
| 4 4 −1 | 1.8236 | 49.97 | 4 | 45.0 | 0.6 | 22.2 | 4.7 |
| 4 4 1 | 1.8203 | 50.07 | 4 | 48.6 | 0.7 | 26.3 | 6.6 |
| 2 6 0 | 1.8145 | 50.24 | 4 | 176.2 | 9.5 | 55.4 | 29.2 |
| 2 4 −3 | 1.7989 | 50.71 | 4 | 5.7 | 0.0 | 24.3 | 5.5 |
| 3 3 −3 | 1.7953 | 50.82 | 4 | 22.6 | 0.2 | 15.2 | 2.1 |
| 2 0 −4 | 1.7952 | 50.82 | 2 | 52.0 | 0.4 | 26.9 | 3.4 |
| 2 4 3 | 1.7941 | 50.85 | 4 | 47.7 | 0.7 | 32.5 | 9.9 |
| 4 0 3 | 1.7643 | 51.77 | 2 | 40.0 | 0.2 | 19.6 | 1.7 |
| 5 3 0 | 1.7458 | 52.36 | 4 | 119.2 | 4.0 | 22.7 | 4.6 |
| 0 6 2 | 1.7433 | 52.45 | 4 | 52.5 | 0.8 | 21.6 | 4.1 |
| 5 1 −2 | 1.7254 | 53.03 | 4 | 101.1 | 2.8 | 42.9 | 16.0 |
| 5 1 2 | 1.7184 | 53.26 | 4 | 86.9 | 2.0 | 32.8 | 9.2 |
| 2 2 −4 | 1.7166 | 53.33 | 4 | 191.6 | 9.8 | 62.7 | 33.8 |
| 2 2 4 | 1.7111 | 53.51 | 4 | 194.3 | 10.1 | 57.9 | 28.6 |
| 3 5 −2 | 1.7079 | 53.62 | 4 | 132.6 | 4.7 | 36.4 | 11.3 |
| 1 5 −3 | 1.7066 | 53.66 | 4 | 16.7 | 0.1 | 23.5 | 4.7 |
| 1 5 3 | 1.7046 | 53.73 | 4 | 55.7 | 0.8 | 41.7 | 14.8 |
| 5 3 −1 | 1.7044 | 53.74 | 4 | 51.7 | 0.7 | 19.3 | 3.2 |
| 3 5 2 | 1.7038 | 53.76 | 4 | 133.0 | 4.7 | 43.3 | 15.9 |
| 1 3 −4 | 1.7032 | 53.78 | 4 | 79.9 | 1.7 | 27.5 | 6.4 |
| 5 3 1 | 1.7010 | 53.85 | 4 | 54.1 | 0.8 | 25.8 | 5.6 |
| 1 3 4 | 1.7005 | 53.87 | 4 | 58.6 | 0.9 | 23.4 | 4.6 |
| 4 2 −3 | 1.6975 | 53.97 | 4 | 53.4 | 0.7 | 36.0 | 10.9 |
| 4 2 3 | 1.6895 | 54.25 | 4 | 6.1 | 0.0 | 13.3 | 1.5 |
| 4 4 −2 | 1.6887 | 54.28 | 4 | 161.4 | 6.7 | 66.3 | 36.7 |
| 4 4 2 | 1.6834 | 54.46 | 4 | 174.2 | 7.8 | 73.7 | 45.2 |
| 1 7 0 | 1.6513 | 55.61 | 4 | 138.1 | 4.7 | 67.3 | 36.4 |
| 3 1 −4 | 1.6450 | 55.84 | 4 | 84.6 | 1.7 | 24.6 | 4.8 |
| 2 6 −2 | 1.6428 | 55.92 | 4 | 118.8 | 3.4 | 4.2 | 0.1 |
| 2 6 2 | 1.6404 | 56.01 | 4 | 129.0 | 4.0 | 11.9 | 1.1 |
| 3 1 4 | 1.6378 | 56.11 | 4 | 69.8 | 1.2 | 19.2 | 2.9 |
| 6 0 0 | 1.6260 | 56.56 | 2 | 90.1 | 1.0 | 40.0 | 6.3 |
| 0 4 4 | 1.6103 | 57.16 | 4 | 204.2 | 9.6 | 79.1 | 48.3 |
| 5 3 −2 | 1.5930 | 57.84 | 4 | 125.2 | 3.5 | 36.5 | 10.1 |
| 6 0 −1 | 1.5926 | 57.85 | 2 | 61.2 | 0.4 | 51.8 | 10.2 |
| 6 0 1 | 1.5893 | 57.98 | 2 | 75.8 | 0.6 | 54.9 | 11.4 |
| 5 3 2 | 1.5875 | 58.06 | 4 | 121.3 | 3.3 | 34.5 | 8.9 |
| 5 1 3 | 1.5366 | 60.17 | 4 | 39.4 | 0.3 | 15.1 | 1.6 |
| 6 2 1 | 1.5340 | 60.29 | 4 | 35.1 | 0.3 | 16.3 | 1.9 |
| 3 5 −3 | 1.5311 | 60.41 | 4 | 38.7 | 0.3 | 26.1 | 4.8 |
| 3 5 3 | 1.5267 | 60.60 | 4 | 37.5 | 0.3 | 27.8 | 5.4 |
| 1 7 −2 | 1.5183 | 60.97 | 4 | 98.5 | 1.9 | 24.2 | 4.1 |
| 4 4 −3 | 1.5174 | 61.01 | 4 | 41.5 | 0.3 | 28.5 | 5.7 |
| 1 7 2 | 1.5173 | 61.02 | 4 | 94.4 | 1.8 | 28.6 | 5.7 |
| 4 0 −4 | 1.5157 | 61.09 | 2 | 137.3 | 1.9 | 45.8 | 7.3 |
| 4 4 3 | 1.5117 | 61.27 | 4 | 33.6 | 0.2 | 22.3 | 3.4 |
| 4 0 4 | 1.5082 | 61.43 | 2 | 138.7 | 1.9 | 34.4 | 4.1 |
| 6 0 −2 | 1.5008 | 61.76 | 2 | 95.2 | 0.9 | 50.2 | 8.6 |
| 4 6 −1 | 1.4972 | 61.93 | 4 | 13.3 | 0.0 | 20.2 | 2.8 |
| 4 6 1 | 1.4954 | 62.01 | 4 | 38.9 | 0.3 | 33.9 | 7.8 |
| 6 0 2 | 1.4953 | 62.01 | 2 | 90.9 | 0.8 | 56.5 | 10.9 |
| 0 2 5 | 1.4908 | 62.22 | 4 | 38.4 | 0.3 | 21.4 | 3.1 |
| 2 0 −5 | 1.4720 | 63.11 | 2 | 64.1 | 0.4 | 52.4 | 9.1 |
| 5 5 1 | 1.4713 | 63.14 | 4 | 34.7 | 0.2 | 19.5 | 2.5 |
| 1 5 4 | 1.4710 | 63.16 | 4 | 52.9 | 0.5 | 23.9 | 3.8 |
| 2 0 5 | 1.4677 | 63.32 | 2 | 0.8 | 0.0 | 25.3 | 2.1 |
| 4 2 −4 | 1.4675 | 63.32 | 4 | 47.5 | 0.4 | 16.8 | 1.9 |
| 0 8 0 | 1.4660 | 63.39 | 2 | 170.6 | 2.6 | 83.7 | 23.1 |
| 3 7 −1 | 1.4630 | 63.54 | 4 | 21.8 | 0.1 | 15.5 | 1.6 |
| 3 7 1 | 1.4617 | 63.60 | 4 | 40.5 | 0.3 | 27.5 | 5.0 |
| 6 2 −2 | 1.4540 | 63.98 | 4 | 94.9 | 1.6 | 35.5 | 8.2 |
| 6 2 2 | 1.4490 | 64.23 | 4 | 111.4 | 2.2 | 46.8 | 14.2 |
| 5 3 −3 | 1.4471 | 64.32 | 4 | 56.5 | 0.6 | 30.0 | 5.8 |
| 5 3 3 | 1.4409 | 64.63 | 4 | 43.2 | 0.3 | 18.7 | 2.3 |
| 4 6 −2 | 1.4198 | 65.71 | 4 | 32.0 | 0.2 | 22.1 | 3.1 |
| 1 3 5 | 1.4178 | 65.82 | 4 | 10.0 | 0.0 | 16.9 | 1.8 |
| 5 5 −2 | 1.3997 | 66.78 | 4 | 37.2 | 0.2 | 17.2 | 1.8 |
| 5 5 2 | 1.3960 | 66.98 | 4 | 26.1 | 0.1 | 19.6 | 2.3 |
| 3 7 −2 | 1.3904 | 67.29 | 4 | 7.5 | 0.0 | 19.4 | 2.3 |
| 1 7 −3 | 1.3897 | 67.33 | 4 | 38.4 | 0.2 | 26.5 | 4.2 |
| 1 7 3 | 1.3886 | 67.39 | 4 | 21.4 | 0.1 | 30.0 | 5.5 |
| 3 1 −5 | 1.3859 | 67.53 | 4 | 25.8 | 0.1 | 21.2 | 2.7 |
| 2 8 1 | 1.3809 | 67.81 | 4 | 23.4 | 0.1 | 18.3 | 2.0 |
| 6 0 −3 | 1.3771 | 68.02 | 2 | 48.1 | 0.2 | 29.5 | 2.6 |
| 0 6 4 | 1.3722 | 68.30 | 4 | 52.6 | 0.4 | 29.2 | 5.1 |
| 6 0 3 | 1.3707 | 68.38 | 2 | 44.2 | 0.2 | 31.9 | 3.0 |
| 0 8 2 | 1.3702 | 68.41 | 4 | 111.4 | 1.9 | 15.4 | 1.4 |
| 5 1 −4 | 1.3652 | 68.70 | 4 | 72.2 | 0.8 | 21.9 | 2.8 |
| 5 1 4 | 1.3583 | 69.10 | 4 | 62.3 | 0.6 | 17.8 | 1.9 |
| 3 5 −4 | 1.3558 | 69.24 | 4 | 111.4 | 1.9 | 30.7 | 5.5 |
| 3 5 4 | 1.3517 | 69.48 | 4 | 97.0 | 1.4 | 24.7 | 3.5 |
| 4 4 −4 | 1.3465 | 69.79 | 4 | 104.2 | 1.6 | 25.9 | 3.9 |

### Limits

As a test, six supercells were drawn from the harmonic phonons' own distribution of displacements, with zero-point motion. This is the rms force that the harmonic constants miss in them, as a share of the whole, at the first of 100, 300 and 600 K where it passes 40%. A large share need not shift an element's mean frequency much.

| T (K) | All atoms of S52 | F | Co | Mo |
| --- | --- | --- | --- | --- |
| 300 | 30% | 31% | 40% | 26% |
| 600 | 42% | 44% | 61% | 34% |

Texture, absorption, anomalous scattering and diffuse scattering are left out. The neutron pattern is the nuclei's alone, with no magnetic lines. In S52 42% of the rms force at 600 K isn't harmonic, so its values at that temperature and above are rough. For Co in S52 40% of the rms force isn't harmonic at 300 K, so that element's motion is rough from there. No separate long-range electric term is added to the phonons, so the splitting of longitudinal from transverse optical modes is missing at Γ and rough near it. Fluorescence from Co would raise the background at this wavelength (copper Kα₁).

## Local structure and the atoms' vibrations of polymorph S52

The phonons here are calculated in the learned interatomic potential that was used for the structure search.

Total scattering and X-ray absorption fine structure see distances between atoms, blurred by vibration. Neighbours tend to move together, so the blur is less than their separate motions would give. For two atoms joined by the unit vector d, the mean square relative displacement is σ² = d·U₁·d + d·U₂·d − 2⟨(d·u₁)(d·u₂)⟩, where U is an atom's own mean square displacement and the last term is summed over all the phonons with their phases.

### Polymorph S52

The phonons are the learned potential's, from a supercell of 408 atoms and a mesh of 8×8×8 wave vectors. Distances are those of its static structure, with no thermal expansion.

#### Near contacts

Each row is a set of contacts that symmetry makes equal, in the first shell of its two elements. Two elements are listed if their shortest distance is within 1.25 times the larger of their nearest-neighbour distances. A shell ends at the widest gap in their distances that begins within 1.35 times the shortest. σ² is in Å². The last column is the share of the two atoms' separate motion at 300 K that their moving together removes.

| Pair | Length (Å) | In the primitive cell | σ² at 20 K | σ² at 100 K | σ² at 200 K | σ² at 300 K | σ² at 450 K | σ² at 600 K | Correlation |
| --- | --- | --- | --- | --- | --- | --- | --- | --- | --- |
| F–F | 2.345 | 2 | 0.0044 | 0.0047 | 0.0056 | 0.0069 | 0.0093 | 0.0119 | 79% |
| F–F | 2.351 | 2 | 0.0044 | 0.0045 | 0.0053 | 0.0065 | 0.0087 | 0.0110 | 78% |
| F–F | 2.351 | 2 | 0.0043 | 0.0044 | 0.0050 | 0.0061 | 0.0081 | 0.0103 | 81% |
| F–F | 2.367 | 2 | 0.0046 | 0.0049 | 0.0059 | 0.0074 | 0.0101 | 0.0129 | 80% |
| F–F | 2.370 | 1 | 0.0044 | 0.0047 | 0.0055 | 0.0069 | 0.0093 | 0.0118 | 74% |
| F–F | 2.373 | 1 | 0.0045 | 0.0048 | 0.0059 | 0.0074 | 0.0101 | 0.0129 | 77% |
| F–F | 2.384 | 2 | 0.0046 | 0.0048 | 0.0057 | 0.0071 | 0.0096 | 0.0123 | 76% |
| F–F | 2.418 | 2 | 0.0048 | 0.0052 | 0.0064 | 0.0082 | 0.0112 | 0.0144 | 77% |
| F–F | 2.423 | 1 | 0.0048 | 0.0052 | 0.0065 | 0.0083 | 0.0113 | 0.0145 | 69% |
| F–F | 2.430 | 1 | 0.0057 | 0.0076 | 0.0114 | 0.0156 | 0.0224 | 0.0293 | 60% |
| F–F | 2.461 | 1 | 0.0049 | 0.0056 | 0.0076 | 0.0100 | 0.0140 | 0.0182 | 50% |
| Co–F | 1.960 | 1 | 0.0026 | 0.0027 | 0.0032 | 0.0040 | 0.0053 | 0.0067 | 72% |
| Co–F | 1.986 | 2 | 0.0029 | 0.0031 | 0.0037 | 0.0046 | 0.0062 | 0.0080 | 65% |
| Co–F | 1.987 | 1 | 0.0028 | 0.0030 | 0.0035 | 0.0044 | 0.0058 | 0.0075 | 71% |
| Co–F | 1.993 | 2 | 0.0030 | 0.0032 | 0.0038 | 0.0048 | 0.0065 | 0.0083 | 65% |
| Co–F | 2.033 | 2 | 0.0034 | 0.0036 | 0.0045 | 0.0057 | 0.0079 | 0.0101 | 64% |
| Co–F | 2.043 | 2 | 0.0034 | 0.0037 | 0.0047 | 0.0061 | 0.0084 | 0.0109 | 60% |
| Co–F | 2.059 | 2 | 0.0034 | 0.0039 | 0.0051 | 0.0067 | 0.0094 | 0.0121 | 64% |
| Co–F | 2.083 | 2 | 0.0037 | 0.0044 | 0.0062 | 0.0084 | 0.0119 | 0.0155 | 57% |
| Co–F | 2.090 | 2 | 0.0037 | 0.0041 | 0.0055 | 0.0073 | 0.0102 | 0.0133 | 64% |
| Co–F | 2.094 | 2 | 0.0037 | 0.0041 | 0.0056 | 0.0074 | 0.0103 | 0.0134 | 63% |
| Co–F | 2.322 | 1 | 0.0089 | 0.0212 | 0.0395 | 0.0583 | 0.0867 | 0.1153 | −25% |
| Mo–F | 1.891 | 1 | 0.0019 | 0.0020 | 0.0022 | 0.0026 | 0.0034 | 0.0042 | 83% |
| Mo–F | 1.891 | 2 | 0.0017 | 0.0017 | 0.0018 | 0.0020 | 0.0024 | 0.0029 | 86% |
| Mo–F | 1.922 | 2 | 0.0019 | 0.0019 | 0.0020 | 0.0022 | 0.0028 | 0.0034 | 84% |
| Mo–F | 1.924 | 2 | 0.0019 | 0.0019 | 0.0020 | 0.0023 | 0.0028 | 0.0034 | 87% |
| Mo–F | 1.927 | 2 | 0.0019 | 0.0019 | 0.0020 | 0.0023 | 0.0028 | 0.0034 | 87% |
| Mo–F | 1.964 | 2 | 0.0021 | 0.0022 | 0.0023 | 0.0027 | 0.0034 | 0.0043 | 80% |
| Mo–F | 1.968 | 1 | 0.0019 | 0.0019 | 0.0020 | 0.0023 | 0.0028 | 0.0034 | 81% |
| Mo–F | 1.981 | 2 | 0.0022 | 0.0022 | 0.0025 | 0.0029 | 0.0037 | 0.0047 | 76% |
| Mo–F | 1.982 | 2 | 0.0022 | 0.0022 | 0.0024 | 0.0028 | 0.0036 | 0.0045 | 77% |
| Mo–F | 1.986 | 1 | 0.0020 | 0.0020 | 0.0022 | 0.0025 | 0.0031 | 0.0038 | 80% |
| Mo–F | 1.993 | 2 | 0.0022 | 0.0023 | 0.0025 | 0.0029 | 0.0038 | 0.0047 | 76% |
| Mo–F | 1.996 | 1 | 0.0020 | 0.0020 | 0.0022 | 0.0026 | 0.0033 | 0.0041 | 83% |
| Mo–F | 2.000 | 1 | 0.0020 | 0.0020 | 0.0022 | 0.0025 | 0.0031 | 0.0039 | 84% |
| Mo–F | 2.019 | 2 | 0.0022 | 0.0023 | 0.0026 | 0.0031 | 0.0040 | 0.0050 | 77% |
| Mo–F | 2.023 | 2 | 0.0021 | 0.0022 | 0.0024 | 0.0028 | 0.0036 | 0.0045 | 80% |
| Mo–F | 2.026 | 2 | 0.0022 | 0.0022 | 0.0024 | 0.0028 | 0.0036 | 0.0046 | 80% |
| Mo–F | 2.028 | 2 | 0.0023 | 0.0024 | 0.0027 | 0.0032 | 0.0042 | 0.0053 | 75% |
| Mo–F | 2.034 | 1 | 0.0022 | 0.0023 | 0.0025 | 0.0030 | 0.0038 | 0.0048 | 79% |
| Mo–F | 2.036 | 1 | 0.0022 | 0.0023 | 0.0026 | 0.0031 | 0.0040 | 0.0050 | 79% |
| Mo–F | 2.053 | 1 | 0.0027 | 0.0029 | 0.0035 | 0.0044 | 0.0060 | 0.0077 | 72% |
| Mo–F | 2.066 | 1 | 0.0027 | 0.0028 | 0.0034 | 0.0042 | 0.0057 | 0.0073 | 64% |

Where a shell is narrow, a measurement sees its thermal σ² and the static variance of its lengths added together. By kind, and split at any gap of over 0.2 Å, these are:

| Pair | Contacts in the primitive cell | Mean length (Å) | Static variance (Å²) | Thermal σ² at 20 K (Å²) | At 300 K | Range of lengths (Å) | Range of σ² at 300 K |
| --- | --- | --- | --- | --- | --- | --- | --- |
| F–F | 17 | 2.382 | 0.0012 | 0.0046 | 0.0078 | 2.345 to 2.461 | 0.0061 to 0.0156 |
| Co–F from 1.96 Å | 18 | 2.039 | 0.0019 | 0.0033 | 0.0061 | 1.960 to 2.094 | 0.0040 to 0.0084 |
| Co–F from 2.32 Å | 1 | 2.322 | 0.0000 | 0.0089 | 0.0583 | 2.322 to 2.322 | 0.0583 to 0.0583 |
| Mo–F | 33 | 1.982 | 0.0024 | 0.0021 | 0.0028 | 1.891 to 2.066 | 0.0020 to 0.0044 |

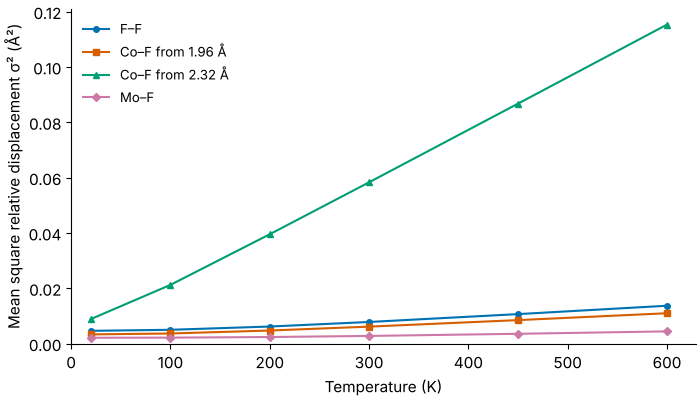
The mean σ² of each kind of near contact in S52. A stiff bond has a small value that rises slowly.

#### Pair distribution

Every pair within 13.5 Å adds a Gaussian of variance σ² at its distance. With ρᵢⱼ(r) the pairs of two elements per Å and per atom, each counted from both of its atoms, ρ the atoms per Å³ and w an element's weight, G(r) = Σ wᵢ·wⱼ·ρᵢⱼ(r)/(⟨w⟩²·r) − 4πr·ρ. Here ρ = 1/12.975. For X-rays w is taken as the atomic number, and for neutrons it is the natural element's scattering length in pymatgen's table. At 300 K, in 1/Å²:

| r (Å) | X-rays | neutrons |
| --- | --- | --- |
| 1.20 | −1.16 | −1.16 |
| 1.30 | −1.26 | −1.26 |
| 1.40 | −1.36 | −1.36 |
| 1.50 | −1.45 | −1.45 |
| 1.60 | −1.55 | −1.55 |
| 1.70 | −1.64 | −1.64 |
| 1.80 | −1.40 | −1.49 |
| 1.90 | 3.97 | 2.44 |
| 2.00 | 8.49 | 5.46 |
| 2.10 | 1.79 | 0.40 |
| 2.20 | −1.46 | −1.55 |
| 2.30 | −1.67 | −0.73 |
| 2.40 | −1.60 | −0.19 |
| 2.50 | −1.79 | −0.57 |
| 2.60 | −1.59 | 0.29 |
| 2.70 | −1.21 | 1.68 |
| 2.80 | −1.18 | 1.99 |
| 2.90 | −1.52 | 1.10 |
| 3.00 | −1.95 | −0.13 |
| 3.10 | −2.23 | −1.05 |
| 3.20 | −2.38 | −1.58 |
| 3.30 | −2.48 | −1.87 |
| 3.40 | −2.55 | −2.01 |
| 3.50 | −2.55 | −2.02 |
| 3.60 | −2.25 | −1.75 |
| 3.70 | 0.40 | −0.57 |
| 3.80 | 7.88 | 1.89 |
| 3.90 | 8.68 | 2.49 |
| 4.00 | 3.28 | 1.71 |
| 4.10 | 1.51 | 0.81 |
| 4.20 | −0.14 | −0.34 |
| 4.30 | −1.29 | −1.01 |
| 4.40 | −1.56 | −0.97 |
| 4.50 | −1.02 | −0.28 |
| 4.60 | −0.17 | 0.61 |
| 4.70 | 0.15 | 0.93 |
| 4.80 | −0.19 | 0.50 |
| 4.90 | −0.81 | −0.20 |
| 5.00 | −1.73 | −0.71 |
| 5.10 | −2.12 | −0.69 |
| 5.20 | −0.72 | 0.02 |
| 5.30 | 2.24 | 1.13 |
| 5.40 | 4.39 | 1.92 |
| 5.50 | 4.01 | 1.89 |
| 5.60 | 2.69 | 1.59 |
| 5.70 | 2.27 | 1.63 |
| 5.80 | 1.54 | 1.17 |
| 5.90 | −0.05 | −0.28 |
| 6.00 | −1.90 | −1.72 |
| 6.10 | −2.69 | −2.31 |
| 6.20 | −2.68 | −2.20 |
| 6.30 | −2.30 | −1.65 |
| 6.40 | −1.55 | −0.87 |
| 6.50 | −0.98 | −0.20 |
| 6.60 | −0.75 | 0.12 |
| 6.70 | −0.74 | −0.01 |
| 6.80 | −1.17 | −0.55 |
| 6.90 | −1.47 | −0.95 |
| 7.00 | −0.83 | −0.59 |
| 7.10 | −0.60 | 0.00 |
| 7.20 | −1.17 | 0.21 |
| 7.30 | −1.10 | 0.20 |
| 7.40 | −0.21 | 0.24 |
| 7.50 | 0.90 | 0.57 |
| 7.60 | 2.62 | 1.12 |
| 7.70 | 1.76 | 0.76 |
| 7.80 | −1.05 | −0.10 |
| 7.90 | −2.12 | −0.17 |
| 8.00 | −1.98 | 0.32 |

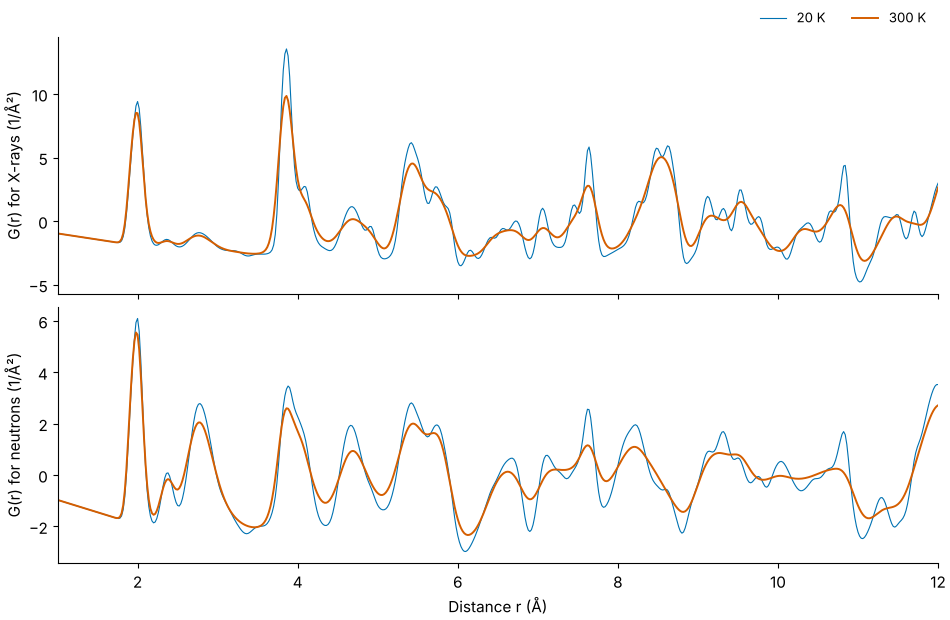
The reduced pair distribution function of S52 at 20 and 300 K, weighted for X-rays and for neutrons. The peaks' widths come from harmonic vibration alone, with no instrument's blur.

#### Kinetic energies and isotopes

An atom's kinetic energy K is half of its share of every mode's energy, and its mean force constant is its mass times its mean square angular frequency. K exceeds the classical 3kT/2 by an amount that, when hot, goes as the force constant over the mass, so among one element's sites the stiffest draws the heavy isotopes most. Modes too soft to count elsewhere are given their classical energy here. For a nominal isotope one unit heavier than the element's mean mass m, whether or not it has one, ln β = (K/kT − 3/2)/(m + 1), to first order in the mass. For the first site below at 300 K that is (47.159/25.852 − 1.5)/(19.00 + 1) = 16.21×10⁻³. Between two phases at equilibrium the difference of their 1000 ln β is the vibrational part of the fractionation, per thousand. In the heaviest elements the nucleus's size matters more.

| Element | Atoms | Nearest neighbour (Å) | K at 20 K (meV) | K at 300 K | K at 600 K | Force constant (N/m) | 1000 ln β at 300 K | At 600 K |
| --- | --- | --- | --- | --- | --- | --- | --- | --- |
| F | 2 | 1.964 | 28.704 | 47.159 | 81.993 | 137 | 16.21 | 4.29 |
| F | 2 | 1.922 | 29.438 | 48.035 | 82.527 | 154 | 17.90 | 4.81 |
| F | 2 | 1.927 | 27.722 | 47.074 | 81.990 | 137 | 16.05 | 4.29 |
| F | 2 | 2.019 | 31.376 | 48.631 | 82.811 | 162 | 19.06 | 5.08 |
| F | 1 | 2.000 | 31.372 | 48.546 | 82.772 | 161 | 18.89 | 5.04 |
| F | 2 | 1.993 | 28.998 | 47.367 | 82.101 | 140 | 16.61 | 4.40 |
| F | 1 | 1.986 | 28.417 | 47.239 | 82.068 | 139 | 16.36 | 4.36 |
| F | 2 | 1.924 | 28.026 | 47.235 | 82.080 | 140 | 16.36 | 4.38 |
| F | 1 | 1.891 | 30.339 | 49.008 | 83.085 | 172 | 19.79 | 5.35 |
| F | 2 | 1.982 | 28.955 | 47.266 | 82.042 | 138 | 16.42 | 4.34 |
| F | 2 | 1.891 | 29.395 | 48.369 | 82.758 | 162 | 18.55 | 5.03 |
| F | 2 | 1.981 | 28.698 | 47.306 | 82.081 | 139 | 16.50 | 4.38 |
| F | 2 | 2.026 | 32.058 | 48.950 | 82.972 | 167 | 19.68 | 5.24 |
| F | 1 | 1.996 | 30.078 | 48.463 | 82.768 | 161 | 18.73 | 5.04 |
| F | 1 | 1.960 | 28.394 | 47.857 | 82.455 | 152 | 17.56 | 4.74 |
| F | 1 | 2.053 | 28.773 | 47.471 | 82.155 | 141 | 16.81 | 4.45 |
| Co | 2 | 1.986 | 19.490 | 42.510 | 79.467 | 180 | 2.41 | 0.62 |
| Co | 1 | 1.960 | 19.055 | 42.485 | 79.460 | 180 | 2.39 | 0.61 |
| Mo | 2 | 1.891 | 25.007 | 46.104 | 81.469 | 610 | 2.92 | 0.78 |
| Mo | 1 | 1.964 | 25.726 | 45.817 | 81.260 | 574 | 2.81 | 0.74 |
| Mo | 1 | 1.891 | 26.220 | 46.118 | 81.438 | 603 | 2.93 | 0.77 |
| Mo | 1 | 1.968 | 26.308 | 46.131 | 81.437 | 602 | 2.93 | 0.77 |

### Limits

As a test, six supercells were drawn from the harmonic phonons' own distribution of displacements, with zero-point motion. This is the rms force that the harmonic constants miss in them, as a share of the whole, at the first of 100, 300 and 600 K where it passes 40%. A large share need not shift an element's mean frequency much.

| T (K) | All atoms of S52 | F | Co | Mo |
| --- | --- | --- | --- | --- |
| 300 | 30% | 31% | 40% | 26% |
| 600 | 42% | 44% | 61% | 34% |

The motion is harmonic, so the peaks are symmetric. These values have no error bar of their own. The potential has no spins, so magnetic order, its heat capacity and its coupling to the lattice are left out. In S52 42% of the rms force at 600 K isn't harmonic, so its values at that temperature and above are rough. For Co in S52 40% of the rms force isn't harmonic at 300 K, so that element's motion is rough from there. No separate long-range electric term is added to the phonons, so the splitting of longitudinal from transverse optical modes is missing at Γ and rough near it. The F–F shell has no clear end, as the next distance after 2.461 Å is 2.550 Å. A shell ends at the widest gap in its distances that begins within 1.35 times the shortest. For loose contacts a small change of structure can move that end far, so their counts and means can't be compared between polymorphs. The F–F contacts stop at 2.461 Å, and the next is at 2.550 Å.

## Optical properties of Co3Mo5F26 in polymorph S52

It is one ordered structure, in space group Cm.

#### Set-up

The cell has 34 atoms, and these vectors in Å, which fix the axes x, y and z and all fractional coordinates: a₁ = (4.8278, -5.8505, 0.0286); a₂ = (4.8278, 5.8505, 0.0286); a₃ = (0.0288, 0.0000, 7.6702). The ground state is that of r²SCAN+rVV10 in VASP, at 600 eV on a 3×3×3 mesh, with 303 valence electrons. A Hubbard U − J of 2.5 eV on the d shell of Co and 1.3 eV on the d shell of Mo is added, as calculated in VASP for this composition (for Co chosen within the range tried to match HSE06's moment; for Mo chosen within the range tried to match half of HSE06's gap), and the structure is kept as it was relaxed, without a U and with the relaxation's own spins. The spins are in the lowest collinear order that was found for a cell of 34 atoms, with opposed sublattices.

```
       N       E                     dE             d eps       ncg     rms          rms(c)
DAV:   1     0.715620784408E+04    0.71562E+04   -0.16912E+05 18027   0.309E+03
DAV:   2     0.115028904956E+04   -0.60059E+04   -0.55585E+04 15858   0.137E+03
DAV:   3    -0.291856537008E+03   -0.14421E+04   -0.13570E+04 20688   0.694E+02
DAV:   4    -0.475293644741E+03   -0.18344E+03   -0.17430E+03 20823   0.278E+02
DAV:   5    -0.495745467660E+03   -0.20452E+02   -0.18891E+02 20499   0.709E+01
DAV:   6    -0.500194762554E+03   -0.44493E+01   -0.40777E+01 20823   0.323E+01    0.564E+01
DAV:   7    -0.354723000016E+03    0.14547E+03   -0.65510E+01 18348   0.736E+01    0.404E+01
DAV:   8    -0.348116314140E+03    0.66067E+01   -0.15325E+01 20832   0.296E+01    0.412E+01
DAV:   9    -0.342362191402E+03    0.57541E+01   -0.94647E+00 19896   0.172E+01    0.316E+01
DAV:  10    -0.336771043493E+03    0.55911E+01   -0.97235E+00 20571   0.205E+01    0.291E+01
DAV:  11    -0.326361003978E+03    0.10410E+02   -0.30733E+01 19716   0.477E+01    0.153E+01
DAV:  12    -0.326044396047E+03    0.31661E+00   -0.13170E+01 20364   0.324E+01    0.144E+01
DAV:  13    -0.326963053964E+03   -0.91866E+00   -0.14096E+00 19923   0.159E+01    0.134E+01
DAV:  14    -0.327601252698E+03   -0.63820E+00   -0.23616E+00 20211   0.258E+01    0.875E+00
DAV:  15    -0.327694720238E+03   -0.93468E-01   -0.11335E+00 20328   0.131E+01    0.722E+00
DAV:  16    -0.328446800907E+03   -0.75208E+00   -0.38209E-01 19590   0.165E+01    0.401E+00
DAV:  17    -0.328562642446E+03   -0.11584E+00   -0.19027E-01 20742   0.971E+00    0.277E+00
DAV:  18    -0.328549422672E+03    0.13220E-01   -0.84709E-02 20292   0.714E+00    0.213E+00
DAV:  19    -0.328614318416E+03   -0.64896E-01   -0.55424E-02 20211   0.688E+00    0.111E+00
DAV:  20    -0.328621524271E+03   -0.72059E-02   -0.15330E-02 20337   0.308E+00    0.743E-01
DAV:  21    -0.328626769485E+03   -0.52452E-02   -0.64791E-03 20382   0.268E+00    0.529E-01
DAV:  22    -0.328629026580E+03   -0.22571E-02   -0.24774E-03 20211   0.114E+00    0.454E-01
DAV:  23    -0.328633326114E+03   -0.42995E-02   -0.45597E-03 19509   0.189E+00    0.373E-01
DAV:  24    -0.328635162403E+03   -0.18363E-02   -0.12905E-03 20409   0.477E-01    0.351E-01
DAV:  25    -0.328639375402E+03   -0.42130E-02   -0.13181E-03 19257   0.113E+00    0.313E-01
DAV:  26    -0.328643671996E+03   -0.42966E-02   -0.26112E-03 20427   0.129E+00    0.293E-01
DAV:  27    -0.328647167551E+03   -0.34956E-02   -0.16913E-03 19833   0.117E+00    0.259E-01
DAV:  28    -0.328652008140E+03   -0.48406E-02   -0.30864E-03 19527   0.155E+00    0.246E-01
DAV:  29    -0.328653225204E+03   -0.12171E-02   -0.72521E-04 14433   0.404E-01    0.236E-01
DAV:  30    -0.328659508377E+03   -0.62832E-02   -0.79774E-03 20247   0.261E+00    0.215E-01
DAV:  31    -0.328661365952E+03   -0.18576E-02   -0.24133E-03 18897   0.815E-01    0.208E-01
DAV:  32    -0.328661200422E+03    0.16553E-03   -0.41789E-04 16305   0.655E-01    0.184E-01
DAV:  33    -0.328663646071E+03   -0.24456E-02   -0.17253E-03 17862   0.125E+00    0.171E-01
DAV:  34    -0.328663567959E+03    0.78112E-04   -0.30318E-04 13164   0.266E-01    0.161E-01
DAV:  35    -0.328665955064E+03   -0.23871E-02   -0.19242E-03 17952   0.129E+00    0.140E-01
DAV:  36    -0.328666750321E+03   -0.79526E-03   -0.10729E-03 14730   0.463E-01    0.131E-01
DAV:  37    -0.328666900200E+03   -0.14988E-03   -0.10353E-04 11814   0.118E-01    0.126E-01
DAV:  38    -0.328668596470E+03   -0.16963E-02   -0.12163E-03 14901   0.100E+00    0.107E-01
DAV:  39    -0.328669236792E+03   -0.64032E-03   -0.58427E-04 14172   0.396E-01    0.988E-02
DAV:  40    -0.328670007483E+03   -0.77069E-03   -0.37992E-04 13155   0.529E-01    0.917E-02
DAV:  41    -0.328671683328E+03   -0.16758E-02   -0.26269E-03 18510   0.137E+00    0.869E-02
DAV:  42    -0.328672489702E+03   -0.80637E-03   -0.11690E-03 13902   0.633E-01    0.794E-02
DAV:  43    -0.328672956381E+03   -0.46668E-03   -0.24854E-04 11319   0.414E-01    0.640E-02
DAV:  44    -0.328673525559E+03   -0.56918E-03   -0.64952E-04 14685   0.603E-01    0.582E-02
DAV:  45    -0.328674054985E+03   -0.52943E-03   -0.13233E-03 15918   0.939E-01    0.680E-02
DAV:  46    -0.328674022161E+03    0.32824E-04   -0.41964E-04 13668   0.520E-01    0.463E-02
DAV:  47    -0.328674421100E+03   -0.39894E-03   -0.57550E-04 13110   0.756E-01    0.486E-02
DAV:  48    -0.328674544304E+03   -0.12320E-03   -0.21016E-04 11544   0.171E-01    0.433E-02
DAV:  49    -0.328674520250E+03    0.24054E-04   -0.33508E-05  9240   0.182E-01    0.391E-02
DAV:  50    -0.328674705466E+03   -0.18522E-03   -0.15042E-04 10167   0.372E-01    0.385E-02
DAV:  51    -0.328674908593E+03   -0.20313E-03   -0.40500E-04 12246   0.509E-01    0.362E-02
DAV:  52    -0.328674981623E+03   -0.73030E-04   -0.16430E-04 11130   0.141E-01    0.356E-02
DAV:  53    -0.328674976637E+03    0.49860E-05   -0.27884E-05  7224   0.576E-02
   1 F= -.32867498E+03 E0= -.32867498E+03  d E =-.791548E-44  mag=     4.9998
```

Its density was then held while many empty bands were found on other meshes. ε₂ is the sum of the squared dipoles of all the vertical transitions at each energy, broadened by Gaussians of 0.1 eV, since tetrahedra need too much memory in so large a cell. This treats electrons and holes as independent, so it has no excitons, no local fields and no transitions that need a phonon. These are the optical run's main settings.

```
ENCUT = 600
NBANDS = 287
ISMEAR = 0
SIGMA = 0.1
ISPIN = 2
LDAU = True
LDAUL = -1 2 2
LDAUU = 0.0 2.5 1.3
METAGGA = R2SCAN
LUSE_VDW = True
BPARAM = 11.95
CPARAM = 0.0093
ICHARG = 11
LOPTICS = True
OMEGAMAX = 120
NEDOS = 12001
CSHIFT = 1e-06
```

#### Convergence

On the 2×2×2 mesh VASP's real part begins with the static tensor:

```
  frequency dependent      REAL DIELECTRIC FUNCTION (independent particle, no local field effects) density-density
     E(ev)        X           Y           Z
    0.000000    2.888028    2.928810    2.780766
```

On the 3×3×3 mesh VASP's real part begins with the static tensor:

```
  frequency dependent      REAL DIELECTRIC FUNCTION (independent particle, no local field effects) density-density
     E(ev)        X           Y           Z
    0.000000    2.879205    2.916830    2.780216
```

| Mesh | Distinct points | Bands | Complete to (eV) | Least direct gap (eV) | ε₁(0) along x | Along y | Along z | Mean |
| --- | --- | --- | --- | --- | --- | --- | --- | --- |
| 2×2×2 | 8 | 300 | 27.45 | 0.773 | 2.888 | 2.928 | 2.781 | 2.866 |
| 3×3×3 | 14 | 300 | 27.19 | 0.773 | 2.879 | 2.917 | 2.780 | 2.858 |

A run is complete up to its top band's lowest level, measured from the valence top. VASP rounds the number of bands up to suit its processors, so two meshes can have unlike numbers. The finer mesh is the one used from here on. As a check, the static limit was also summed directly from the dipoles at the mesh's points, as ε = 1 + (8π e²/V) Σ w r²/ΔE, where r² is the squared dipole as a mean over x, y and z, with e² = 14.400 eV Å, V = 433.28 Å³ and w each point's weight with its spins. That gives 2.858, against 2.859 from VASP. Up to 25 eV, where both runs are complete, this sum is 2.703 on the coarser mesh and 2.695 on the finer. The table shows how this sum and the oscillator strengths build up with the transitions' energy.

| Up to (eV) | ε₁(0) so far | Electrons' worth of strength |
| --- | --- | --- |
| 1 | 1.005 | 0.00 |
| 2 | 1.030 | 0.03 |
| 3 | 1.112 | 0.21 |
| 4 | 1.174 | 0.44 |
| 5 | 1.251 | 0.93 |
| 6 | 1.353 | 1.93 |
| 7 | 1.494 | 3.83 |
| 8 | 1.690 | 7.30 |
| 10 | 2.021 | 15.80 |
| 12 | 2.235 | 23.72 |
| 14 | 2.324 | 28.41 |
| 16 | 2.403 | 34.05 |
| 18 | 2.483 | 41.29 |
| 20 | 2.553 | 49.18 |
| 22 | 2.615 | 57.87 |
| 24 | 2.669 | 66.79 |
| 26 | 2.719 | 76.58 |
| 28 | 2.761 | 86.07 |
| 30 | 2.789 | 93.62 |
| all | 2.858 | 128.45 |

A complete set of bands would give about the cell's 303 electrons, so 175 are missing, all in transitions above 27.19 eV. One electron's strength at the energy ΔE adds (4π e² ħ²/mV)/ΔE² = 3.18 eV²/ΔE² to the static permittivity. So the permittivity here is too low, by at most 175 × 3.18/27.19² = 0.75, and by less as far as those transitions lie higher.

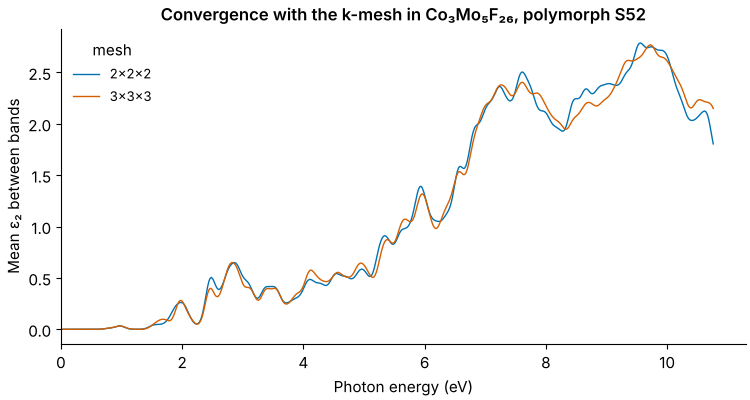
The mean ε₂ of transitions between bands on each k-mesh, as calculated, with no shift and no further smoothing.

#### The gap

The band edges were sought on the finer mesh and in a further run at the held density, at Γ and at the points where the band edges lay without a U. These are VASP's levels in eV round the gap, where the edges and the least direct gap lie.

```
 spin component 1
 k-point     1 :       0.0000    0.0000    0.0000
  band No.  band energies     occupation
    153       2.5119      1.00000
    154       2.7568      1.00000
    155       3.5299      0.00000
    156       4.3655      0.00000
 spin component 1
 k-point     2 :      -0.3333    0.3333    0.3333
  band No.  band energies     occupation
    153       2.5280      1.00000
    154       2.6521      1.00000
    155       3.5001      0.00000
    156       4.3222      0.00000
```

So r²SCAN+rVV10+U has the valence top at Γ, spin 1 and the conduction bottom at (-0.333, 0.333, 0.333), spin 1, and its gap is 3.5001 − 2.7568 = 0.743 eV. The least direct gap is 0.773 eV, at Γ, spin 1.

A semilocal functional tends to make gaps too narrow, so the levels were calculated again in the hybrid HSE06, with no U. A gap needs fewer k-points than a spectrum does. It was run at 500 eV on a 2×2×2 mesh, with the points where the band edges lay without a U added at no weight where the mesh lacks them. r²SCAN+U was run first with the same settings and no rVV10, to give the starting orbitals and a gap to compare with.

```
 spin component 1
 k-point     1 :       0.0000    0.0000    0.0000
  band No.  band energies     occupation
    153       2.5141      1.00000
    154       2.7572      1.00000
    155       3.5328      0.00000
    156       4.3698      0.00000
 k-point     2 :       0.5000    0.0000    0.0000
  band No.  band energies     occupation
    153       2.5170      1.00000
    154       2.7407      1.00000
    155       3.5370      0.00000
    156       4.4188      0.00000
 k-point     3 :       0.0000    0.5000    0.0000
  band No.  band energies     occupation
    153       2.5162      1.00000
    154       2.7423      1.00000
    155       3.5250      0.00000
    156       4.2814      0.00000
 k-point     4 :       0.5000    0.5000    0.0000
  band No.  band energies     occupation
    153       2.5028      1.00000
    154       2.7154      1.00000
    155       3.5238      0.00000
    156       4.3635      0.00000
 k-point     5 :       0.0000    0.0000    0.5000
  band No.  band energies     occupation
    153       2.5543      1.00000
    154       2.6732      1.00000
    155       3.5033      0.00000
    156       4.3698      0.00000
 k-point     6 :       0.5000    0.0000    0.5000
  band No.  band energies     occupation
    153       2.5390      1.00000
    154       2.6568      1.00000
    155       3.5061      0.00000
    156       4.4238      0.00000
 k-point     7 :       0.0000    0.5000    0.5000
  band No.  band energies     occupation
    153       2.5388      1.00000
    154       2.6579      1.00000
    155       3.4935      0.00000
    156       4.2780      0.00000
 k-point     8 :       0.5000    0.5000    0.5000
  band No.  band energies     occupation
    153       2.5365      1.00000
    154       2.6094      1.00000
    155       3.4917      0.00000
    156       4.3654      0.00000
 k-point     9 :      -0.3333    0.3333    0.3333
  band No.  band energies     occupation
    153       2.5301      1.00000
    154       2.6538      1.00000
    155       3.5032      0.00000
    156       4.3269      0.00000
 spin component 2
 k-point     1 :       0.0000    0.0000    0.0000
  band No.  band energies     occupation
    148       1.9818      1.00000
    149       2.0222      1.00000
    150       3.5494      0.00000
    151       4.4889      0.00000
 k-point     2 :       0.5000    0.0000    0.0000
  band No.  band energies     occupation
    148       1.9199      1.00000
    149       2.0037      1.00000
    150       3.5320      0.00000
    151       4.4909      0.00000
 k-point     3 :       0.0000    0.5000    0.0000
  band No.  band energies     occupation
    148       1.9118      1.00000
    149       2.0004      1.00000
    150       3.5517      0.00000
    151       4.4781      0.00000
 k-point     4 :       0.5000    0.5000    0.0000
  band No.  band energies     occupation
    148       1.9023      1.00000
    149       1.9468      1.00000
    150       3.5311      0.00000
    151       4.4794      0.00000
 k-point     5 :       0.0000    0.0000    0.5000
  band No.  band energies     occupation
    148       2.0012      1.00000
    149       2.0457      1.00000
    150       3.5533      0.00000
    151       4.5151      0.00000
 k-point     6 :       0.5000    0.0000    0.5000
  band No.  band energies     occupation
    148       1.9261      1.00000
    149       2.0252      1.00000
    150       3.5283      0.00000
    151       4.5178      0.00000
 k-point     7 :       0.0000    0.5000    0.5000
  band No.  band energies     occupation
    148       1.9317      1.00000
    149       2.0241      1.00000
    150       3.5554      0.00000
    151       4.4993      0.00000
 k-point     8 :       0.5000    0.5000    0.5000
  band No.  band energies     occupation
    148       1.8686      1.00000
    149       1.9738      1.00000
    150       3.5283      0.00000
    151       4.5004      0.00000
 k-point     9 :      -0.3333    0.3333    0.3333
  band No.  band energies     occupation
    148       1.9009      1.00000
    149       1.9870      1.00000
    150       3.5341      0.00000
    151       4.5001      0.00000
```

Its gap is 3.4917 − 2.7572 = 0.734 eV, and its least direct gap among these few points 0.776 eV. The hybrid then took these settings and cycles.

```
ENCUT = 500
NBANDS = 168
ISPIN = 2
GGA = PE
LHFCALC = True
HFSCREEN = 0.20787
PRECFOCK = Fast
```

```
       N       E                     dE             d eps       ncg     rms          rms(c)
DAV:   1    -0.265110045343E+03   -0.26511E+03   -0.40841E+00 10320   0.183E+01    0.195E+00
DAV:   2    -0.265166764229E+03   -0.56719E-01   -0.38473E-01 11964   0.588E+00    0.106E+00
DAV:   3    -0.265163910015E+03    0.28542E-02   -0.29562E-02 11040   0.188E+00    0.778E-01
DAV:   4    -0.265161953584E+03    0.19564E-02   -0.62676E-03  7320   0.981E-01    0.585E-01
DAV:   5    -0.265161197897E+03    0.75569E-03   -0.33715E-03  5688   0.622E-01    0.438E-01
DAV:   6    -0.265160889574E+03    0.30832E-03   -0.17498E-03  4968   0.544E-01    0.331E-01
DAV:   7    -0.265160713478E+03    0.17610E-03   -0.84220E-04  4284   0.515E-01
   1 F= -.26516071E+03 E0= -.26516071E+03  d E =-.161225E-27  mag=     5.0000
```

These are its levels at every point that was run.

```
 spin component 1
 k-point     1 :       0.0000    0.0000    0.0000
  band No.  band energies     occupation
    153       1.8322      1.00000
    154       2.0630      1.00000
    155       3.8400      0.00000
    156       4.6555      0.00000
 k-point     2 :       0.5000    0.0000    0.0000
  band No.  band energies     occupation
    153       1.8349      1.00000
    154       2.0473      1.00000
    155       3.8445      0.00000
    156       4.6842      0.00000
 k-point     3 :       0.0000    0.5000    0.0000
  band No.  band energies     occupation
    153       1.8341      1.00000
    154       2.0484      1.00000
    155       3.8380      0.00000
    156       4.5344      0.00000
 k-point     4 :       0.5000    0.5000    0.0000
  band No.  band energies     occupation
    153       1.8230      1.00000
    154       2.0221      1.00000
    155       3.8359      0.00000
    156       4.5901      0.00000
 k-point     5 :       0.0000    0.0000    0.5000
  band No.  band energies     occupation
    153       1.8734      1.00000
    154       1.9797      1.00000
    155       3.8111      0.00000
    156       4.6555      0.00000
 k-point     6 :       0.5000    0.0000    0.5000
  band No.  band energies     occupation
    153       1.8584      1.00000
    154       1.9662      1.00000
    155       3.8143      0.00000
    156       4.6914      0.00000
 k-point     7 :       0.0000    0.5000    0.5000
  band No.  band energies     occupation
    153       1.8583      1.00000
    154       1.9670      1.00000
    155       3.8071      0.00000
    156       4.5296      0.00000
 k-point     8 :       0.5000    0.5000    0.5000
  band No.  band energies     occupation
    153       1.8588      1.00000
    154       1.9204      1.00000
    155       3.8045      0.00000
    156       4.5934      0.00000
 k-point     9 :      -0.3333    0.3333    0.3333
  band No.  band energies     occupation
    153       1.8509      1.00000
    154       1.9630      1.00000
    155       3.8147      0.00000
    156       4.5648      0.00000
 spin component 2
 k-point     1 :       0.0000    0.0000    0.0000
  band No.  band energies     occupation
    148       1.2525      1.00000
    149       1.2954      1.00000
    150       3.8475      0.00000
    151       4.6906      0.00000
 k-point     2 :       0.5000    0.0000    0.0000
  band No.  band energies     occupation
    148       1.1975      1.00000
    149       1.2748      1.00000
    150       3.8319      0.00000
    151       4.6900      0.00000
 k-point     3 :       0.0000    0.5000    0.0000
  band No.  band energies     occupation
    148       1.1786      1.00000
    149       1.2732      1.00000
    150       3.8501      0.00000
    151       4.6699      0.00000
 k-point     4 :       0.5000    0.5000    0.0000
  band No.  band energies     occupation
    148       1.1735      1.00000
    149       1.2246      1.00000
    150       3.8309      0.00000
    151       4.6979      0.00000
 k-point     5 :       0.0000    0.0000    0.5000
  band No.  band energies     occupation
    148       1.2778      1.00000
    149       1.3229      1.00000
    150       3.8580      0.00000
    151       4.6866      0.00000
 k-point     6 :       0.5000    0.0000    0.5000
  band No.  band energies     occupation
    148       1.2148      1.00000
    149       1.3012      1.00000
    150       3.8351      0.00000
    151       4.7222      0.00000
 k-point     7 :       0.0000    0.5000    0.5000
  band No.  band energies     occupation
    148       1.2202      1.00000
    149       1.3007      1.00000
    150       3.8603      0.00000
    151       4.6958      0.00000
 k-point     8 :       0.5000    0.5000    0.5000
  band No.  band energies     occupation
    148       1.1610      1.00000
    149       1.2564      1.00000
    150       3.8349      0.00000
    151       4.7269      0.00000
 k-point     9 :      -0.3333    0.3333    0.3333
  band No.  band energies     occupation
    148       1.1819      1.00000
    149       1.2728      1.00000
    150       3.8385      0.00000
    151       4.7189      0.00000
```

The valence top lies at Γ in spin 1 and the conduction bottom at (0.5, 0.5, 0.5) in spin 1, so the gap is 3.8045 − 2.0630 = 1.741 eV. Among these points the least direct gap is 1.777 eV, at Γ. At the same settings the hybrid thus changes the gap by +1.007 eV. Those settings, with no rVV10, a lower cutoff and fewer points, take the gap from r²SCAN+rVV10+U's 0.743 to 0.735 eV, which no error bar here covers. Against the gap of the spectrum's own bands, HSE06's lies 1.7415 − 0.7433 = 0.9982 eV higher. Moving all their empty levels up by that puts their least direct gap at 0.773 + 0.998 = 1.77 eV.

HSE06's gap in this composition was used in choosing U, so the two gaps aren't independent.

These are the gaps within each spin, from the levels of those two runs.

| Spin | r²SCAN+U (eV) | HSE06 (eV) | Change |
| --- | --- | --- | --- |
| 1 | 0.734 | 1.741 | +1.007 |
| 2 | 1.483 | 2.508 | +1.025 |

For an error bar both were run again on a 1×1×1 mesh. First r²SCAN+U, then HSE06:

```
 spin component 1
 k-point     1 :       0.0000    0.0000    0.0000
  band No.  band energies     occupation
    153       2.5013      1.00000
    154       2.7378      1.00000
    155       3.6042      0.00000
    156       4.3631      0.00000
 spin component 2
 k-point     2 :      -0.3333    0.3333    0.3333
  band No.  band energies     occupation
    148       1.9216      1.00000
    149       1.9693      1.00000
    150       3.5659      0.00000
    151       4.5783      0.00000
```

```
 spin component 1
 k-point     1 :       0.0000    0.0000    0.0000
  band No.  band energies     occupation
    153       1.8279      1.00000
    154       2.0459      1.00000
    155       3.9439      0.00000
    156       4.7154      0.00000
 spin component 2
 k-point     2 :      -0.3333    0.3333    0.3333
  band No.  band energies     occupation
    148       1.2643      1.00000
    149       1.3349      1.00000
    150       3.8836      0.00000
    151       4.7344      0.00000
```

Here the gaps are 3.5659 − 2.7378 = 0.828 eV and 3.8836 − 2.0459 = 1.838 eV, so the hybrid's change is +1.010 eV. HSE06's gaps on the two meshes differ by |1.7415 − 1.8377| = 0.0962 eV.

Heavy atoms' orbitals make up part of the band edges, but the run with spin–orbit coupling gave no result, because the electrons didn't settle.

#### Which transitions are allowed

A transition's oscillator strength along an axis is f = ΔE |r|² / (ħ²/2m), with r the dipole between its two states, read from VASP's file WAVEDER. It is added up over degenerate levels, for one spin. ħ²/2m is 3.810 eV Å². Here and below, physical constants are CODATA's. V1 is the highest filled band and C1 the lowest empty one. Here a transition counts as allowed if f reaches 0.05 along some axis, as forbidden if it stays under 0.001, and as weak in between. These are the lowest at the points of the further run, among those from at most the 11 highest filled bands to at most the 7 lowest empty ones, with r²SCAN+rVV10+U's own energies.

At Γ:

| ΔE (eV) | Spin | From | To | r² along x, y, z (Å²) | f along x | f along y | f along z | Kind |
| --- | --- | --- | --- | --- | --- | --- | --- | --- |
| 0.773 | 1 | V1 (Mo d 65% and F p 26%) | C1 (Mo d 75% and F p 21%) | 0.0000, 0.0002, 0.0022 | 0.0000 | 0.0001 | 0.0004 | forbidden |
| 1.018 | 1 | V2 (Mo d 71% and F p 24%) | C1 (Mo d 75% and F p 21%) | 0.0012, 0.0004, 0.0041 | 0.0003 | 0.0001 | 0.0011 | weak |
| 1.526 | 2 | V1 (Mo d 47%, Co d 31% and F p 21%) | C1 (Mo d 76% and F p 21%) | 0.0000, 0.0006, 0.0005 | 0.0000 | 0.0002 | 0.0002 | forbidden |
| 1.567 | 2 | V2 (Mo d 43%, Co d 36% and F p 20%) | C1 (Mo d 76% and F p 21%) | 0.0000, 0.0000, 0.0004 | 0.0000 | 0.0000 | 0.0002 | forbidden |
| 1.596 | 1 | V3 (Mo d 68% and F p 25%) | C1 (Mo d 75% and F p 21%) | 0.0003, 0.0000, 0.0001 | 0.0001 | 0.0000 | 0.0000 | forbidden |
| 1.609 | 1 | V1 (Mo d 65% and F p 26%) | C2 (Mo d 80% and F p 16%) | 0.0005, 0.0005, 0.0028 | 0.0002 | 0.0002 | 0.0012 | weak |
| 1.636 | 1 | V4 (Mo d 66% and F p 25%) | C1 (Mo d 75% and F p 21%) | 0.0000, 0.0014, 0.0002 | 0.0000 | 0.0006 | 0.0001 | forbidden |
| 1.666 | 2 | V3 (Mo d 66% and F p 24%) | C1 (Mo d 76% and F p 21%) | 0.0012, 0.0037, 0.0000 | 0.0005 | 0.0016 | 0.0000 | weak |
| 1.684 | 2 | V4 (Mo d 66% and F p 25%) | C1 (Mo d 76% and F p 21%) | 0.0000, 0.0016, 0.0000 | 0.0000 | 0.0007 | 0.0000 | forbidden |
| 1.759 | 1 | V1 (Mo d 65% and F p 26%) | C3 (Mo d 79% and F p 17%) | 0.0000, 0.0000, 0.0006 | 0.0000 | 0.0000 | 0.0003 | forbidden |
| 1.821 | 2 | V5 (Co d 85%) | C1 (Mo d 76% and F p 21%) | 0.0001, 0.0001, 0.0000 | 0.0001 | 0.0001 | 0.0000 | forbidden |
| 1.836 | 2 | V6 (Co d 87%) | C1 (Mo d 76% and F p 21%) | 0.0001, 0.0003, 0.0002 | 0.0001 | 0.0001 | 0.0001 | forbidden |

At (-0.333, 0.333, 0.333):

| ΔE (eV) | Spin | From | To | r² along x, y, z (Å²) | f along x | f along y | f along z | Kind |
| --- | --- | --- | --- | --- | --- | --- | --- | --- |
| 0.848 | 1 | V1 (Mo d 70% and F p 25%) | C1 (Mo d 77% and F p 21%) | 0.0011, 0.0018, 0.0006 | 0.0003 | 0.0004 | 0.0001 | forbidden |
| 0.972 | 1 | V2 (Mo d 72% and F p 24%) | C1 (Mo d 77% and F p 21%) | 0.0024, 0.0060, 0.0018 | 0.0006 | 0.0015 | 0.0005 | weak |
| 1.546 | 2 | V1 (Mo d 54%, Co d 23% and F p 22%) | C1 (Mo d 77% and F p 21%) | 0.0007, 0.0002, 0.0056 | 0.0003 | 0.0001 | 0.0023 | weak |
| 1.615 | 1 | V3 (Mo d 69% and F p 25%) | C1 (Mo d 77% and F p 21%) | 0.0006, 0.0017, 0.0001 | 0.0002 | 0.0007 | 0.0000 | forbidden |
| 1.634 | 2 | V2 (Mo d 54%, Co d 24% and F p 21%) | C1 (Mo d 77% and F p 21%) | 0.0003, 0.0001, 0.0134 | 0.0001 | 0.0001 | 0.0058 | weak |
| 1.668 | 2 | V3 (Mo d 60%, F p 22% and Co d 17%) | C1 (Mo d 77% and F p 21%) | 0.0004, 0.0017, 0.0338 | 0.0002 | 0.0007 | 0.0148 | weak |
| 1.670 | 1 | V1 (Mo d 70% and F p 25%) | C2 (Mo d 80% and F p 15%) | 0.0007, 0.0002, 0.0011 | 0.0003 | 0.0001 | 0.0005 | forbidden |
| 1.715 | 2 | V4 (Mo d 48%, Co d 31% and F p 20%) | C1 (Mo d 77% and F p 21%) | 0.0004, 0.0006, 0.0155 | 0.0002 | 0.0003 | 0.0070 | weak |
| 1.748 | 1 | V4 (Mo d 70% and F p 24%) | C1 (Mo d 77% and F p 21%) | 0.0002, 0.0003, 0.0002 | 0.0001 | 0.0001 | 0.0001 | forbidden |
| 1.761 | 2 | V5 (Co d 53%, Mo d 30% and F p 16%) | C1 (Mo d 77% and F p 21%) | 0.0010, 0.0001, 0.0023 | 0.0005 | 0.0001 | 0.0011 | weak |
| 1.794 | 1 | V2 (Mo d 72% and F p 24%) | C2 (Mo d 80% and F p 15%) | 0.0004, 0.0003, 0.0016 | 0.0002 | 0.0001 | 0.0008 | forbidden |
| 1.818 | 2 | V6 (Co d 84%) | C1 (Mo d 77% and F p 21%) | 0.0001, 0.0002, 0.0056 | 0.0001 | 0.0001 | 0.0027 | weak |

The lowest transition, at Γ, goes from Mo d 65% and F p 26% to Mo d 75% and F p 21%. It is forbidden. None of the transitions listed is allowed.

#### The spectrum

These are rows of VASP's imaginary part, every 0.1 eV and then every 0.5, on the 3×3×3 mesh, from just under the gap, before any shift.

```
  frequency dependent IMAGINARY DIELECTRIC FUNCTION (independent particle, no local field effects) density-density
     E(ev)      X         Y         Z
    0.500000    0.000001    0.000002    0.000001
    0.600000    0.000145    0.000238    0.000137
    0.700000    0.002950    0.004634    0.002680
    0.800000    0.011247    0.017015    0.010007
    0.900000    0.019390    0.032433    0.021960
    1.000000    0.020427    0.035526    0.038442
    1.100000    0.004255    0.007017    0.014382
    1.200000    0.000142    0.000207    0.000871
    1.300000    0.000008    0.000016    0.000642
    1.400000    0.000444    0.000644    0.019135
    1.500000    0.006079    0.006301    0.105994
    1.600000    0.022862    0.020656    0.196532
    1.700000    0.031407    0.027698    0.232057
    1.800000    0.054118    0.061226    0.134229
    1.900000    0.219153    0.293216    0.084356
    2.000000    0.280613    0.384465    0.155542
    2.100000    0.143606    0.210965    0.123475
    2.200000    0.062052    0.080815    0.052658
    2.300000    0.099416    0.102819    0.026478
    2.400000    0.392031    0.467450    0.053629
    2.500000    0.425192    0.553080    0.157252
    2.600000    0.256003    0.315737    0.398701
    2.700000    0.493526    0.388241    0.572978
    2.800000    0.826837    0.733219    0.358775
    2.900000    0.741561    0.793239    0.286889
    3.000000    0.472440    0.590868    0.265026
    3.100000    0.348094    0.509962    0.359094
    3.200000    0.234421    0.363045    0.357395
    3.300000    0.257594    0.382842    0.290127
    3.400000    0.294864    0.377073    0.517239
    3.500000    0.233685    0.308914    0.646253
    3.600000    0.249190    0.365526    0.437660
    3.700000    0.236359    0.323943    0.184711
    3.800000    0.318150    0.337803    0.191650
    3.900000    0.406746    0.438974    0.210295
    4.000000    0.435158    0.502778    0.320592
    4.100000    0.505029    0.558613    0.647106
    4.200000    0.501301    0.488052    0.626251
    4.300000    0.496171    0.518671    0.416909
    4.400000    0.483494    0.501801    0.399889
    4.500000    0.555971    0.537368    0.481332
    4.600000    0.609894    0.630641    0.400043
    4.700000    0.569410    0.624975    0.339136
    4.800000    0.522494    0.611778    0.450186
    4.900000    0.599799    0.723540    0.549905
    5.000000    0.594378    0.647141    0.627676
    5.100000    0.472811    0.482671    0.623512
    5.200000    0.556782    0.448450    0.655022
    5.300000    0.870745    0.707449    0.771739
    5.400000    0.950016    0.966064    0.683663
    5.500000    0.779381    1.094290    0.673471
    5.600000    0.854023    1.392913    0.774242
    5.700000    1.077509    1.253203    0.867555
    5.800000    1.019991    1.058475    1.118015
    5.900000    1.214498    1.082837    1.479644
    6.000000    1.262113    1.277054    1.324927
    6.100000    1.068067    1.071541    1.090304
    6.200000    1.104651    0.848060    0.989868
    6.300000    1.323010    0.958486    1.058728
    6.400000    1.458401    1.122346    1.147918
    6.500000    1.585194    1.453203    1.286693
    6.600000    1.634930    1.619976    1.321378
    6.700000    1.701046    1.615576    1.342559
    6.800000    1.916162    1.808981    1.743772
    6.900000    2.222791    1.981419    1.887312
    7.000000    2.464788    2.230388    1.870463
    7.100000    2.477076    2.225665    1.997862
    7.200000    2.655529    2.373569    1.996330
    7.300000    2.596117    2.436369    2.063745
    7.400000    2.415620    2.491668    1.980428
    7.500000    2.289958    2.591279    2.046706
    7.600000    2.255633    2.684407    2.277377
    7.700000    2.286575    2.598315    2.133127
    7.800000    2.420464    2.480002    1.994436
    7.900000    2.488884    2.421920    1.928547
    8.000000    2.420405    2.360531    1.722182
    8.100000    2.328451    2.305993    1.582026
    8.200000    2.309475    2.196975    1.559550
    8.300000    2.210978    2.123077    1.533159
    8.400000    2.289044    2.193275    1.497689
    8.500000    2.381995    2.364929    1.485558
    8.600000    2.373307    2.562194    1.533639
    8.700000    2.360327    2.680950    1.573460
    8.800000    2.315482    2.567529    1.650416
    8.900000    2.377545    2.466370    1.751762
    9.000000    2.437199    2.491729    1.818270
    9.100000    2.472954    2.560416    1.932382
    9.200000    2.576345    2.694780    2.062773
    9.300000    2.629273    2.936544    2.211127
    9.400000    2.569671    3.024030    2.269377
    9.500000    2.623868    2.939486    2.326994
    9.600000    2.728105    2.857197    2.450878
    9.700000    2.727761    2.775737    2.788841
    9.800000    2.538964    2.555826    3.055737
    9.900000    2.510516    2.342824    3.105092
   10.000000    2.471226    2.284389    3.057253
   10.100000    2.304048    2.378045    2.850085
   10.200000    2.160239    2.360602    2.685826
   10.300000    2.058985    2.253900    2.435647
   10.400000    2.098540    2.099953    2.270744
   10.500000    2.316337    2.123596    2.260924
   10.600000    2.323111    2.036362    2.296204
   10.700000    2.171776    1.908863    2.510901
   11.000000    1.715803    1.642847    2.037974
   11.500000    1.482880    1.381395    1.661255
   12.000000    1.321119    1.064437    1.273902
   12.500000    0.960330    0.920289    0.863481
   13.000000    0.860208    0.855166    0.899705
   13.500000    0.811054    0.891728    0.768387
   14.000000    0.847456    0.872304    0.825868
   14.500000    0.825973    0.807058    0.904818
   15.000000    0.837908    0.916117    0.975357
   15.500000    0.926965    1.018135    1.199735
   16.000000    0.901883    0.934505    1.178457
   16.500000    0.960142    1.113748    1.137273
   17.000000    0.977759    1.031915    1.213818
   17.500000    1.033183    1.059026    1.143757
   18.000000    0.955774    1.032037    1.185525
   18.500000    1.007475    0.966532    1.116600
   19.000000    1.097097    0.963911    1.092358
   19.500000    1.070081    1.024959    1.044436
   20.000000    1.022313    1.036266    1.085034
   20.500000    1.018661    1.078783    1.088495
   21.000000    1.063929    1.047419    1.087921
   21.500000    1.064368    0.991537    1.098457
   22.000000    0.956960    1.013091    1.002094
   22.500000    0.997030    0.980396    0.955803
   23.000000    0.961205    0.958685    0.905663
   23.500000    0.995223    1.004435    0.860806
   24.000000    1.027442    1.093569    0.878513
```

Every transition under 30 eV was moved up by the 0.998 eV that brings the gap to HSE06's, with its dipole kept, and ε₁ was found again. That takes the mean static permittivity from 2.86 to 2.66, with principal values from 2.59 to 2.70.

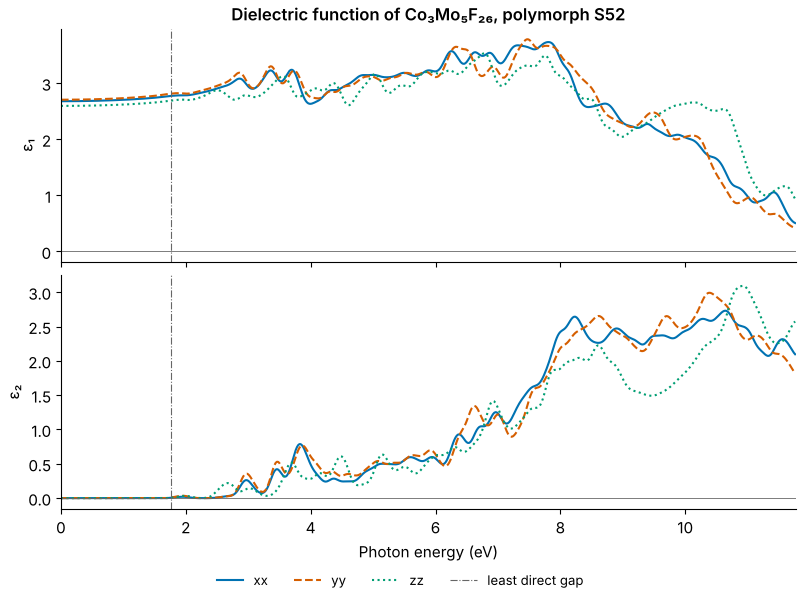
The real (top) and imaginary (bottom) diagonal parts of the dielectric tensor from independent transitions in r²SCAN+rVV10+U, moved up by 1.00 eV to HSE06's gap, smoothed by 0.05 eV.

The table gives the tensor that results, in the axes above, each value as a mean over 0.02 eV. The complex index is n + ik = √ε, the absorption coefficient is α = 4πk/λ, and the reflectance face on is |(√ε − 1)/(√ε + 1)|². In the table n, k and α are those of the mean of the tensor's diagonal, and R is the mean over its three principal polarisations.

| Energy (eV) | ε₁ xx | ε₁ yy | ε₁ zz | ε₁ xz | ε₂ xx | ε₂ yy | ε₂ zz | ε₂ xz | n | k | α (1/µm) | R (%) |
| --- | --- | --- | --- | --- | --- | --- | --- | --- | --- | --- | --- | --- |
| 0.0 | 2.68 | 2.70 | 2.59 | 0.02 | 0.00 | 0.00 | 0.00 | 0.00 | 1.631 | 0.000 | 0.00 | 5.7 |
| 0.5 | 2.68 | 2.71 | 2.60 | 0.02 | 0.00 | 0.00 | 0.00 | 0.00 | 1.633 | 0.000 | 0.00 | 5.8 |
| 0.8 | 2.69 | 2.72 | 2.61 | 0.02 | 0.00 | 0.00 | 0.00 | 0.00 | 1.636 | 0.000 | 0.00 | 5.8 |
| 0.9 | 2.70 | 2.73 | 2.61 | 0.02 | 0.00 | 0.00 | 0.00 | 0.00 | 1.637 | 0.000 | 0.00 | 5.8 |
| 1.0 | 2.70 | 2.73 | 2.62 | 0.02 | 0.00 | 0.00 | 0.00 | 0.00 | 1.639 | 0.000 | 0.00 | 5.9 |
| 1.1 | 2.71 | 2.74 | 2.62 | 0.02 | 0.00 | 0.00 | 0.00 | 0.00 | 1.640 | 0.000 | 0.00 | 5.9 |
| 1.2 | 2.72 | 2.75 | 2.63 | 0.02 | 0.00 | 0.00 | 0.00 | 0.00 | 1.642 | 0.000 | 0.00 | 5.9 |
| 1.3 | 2.72 | 2.75 | 2.64 | 0.02 | 0.00 | 0.00 | 0.00 | 0.00 | 1.645 | 0.000 | 0.00 | 5.9 |
| 1.4 | 2.73 | 2.76 | 2.65 | 0.02 | 0.00 | 0.00 | 0.00 | 0.00 | 1.647 | 0.000 | 0.00 | 6.0 |
| 1.5 | 2.74 | 2.77 | 2.65 | 0.02 | 0.00 | 0.00 | 0.00 | 0.00 | 1.650 | 0.000 | 0.00 | 6.0 |
| 1.6 | 2.75 | 2.79 | 2.67 | 0.02 | 0.00 | 0.00 | 0.00 | 0.00 | 1.654 | 0.000 | 0.00 | 6.1 |
| 1.7 | 2.77 | 2.80 | 2.68 | 0.02 | 0.00 | 0.00 | 0.00 | 0.00 | 1.658 | 0.000 | 0.00 | 6.1 |
| 1.8 | 2.78 | 2.82 | 2.69 | 0.02 | 0.01 | 0.02 | 0.01 | 0.00 | 1.662 | 0.004 | 0.07 | 6.2 |
| 1.9 | 2.78 | 2.83 | 2.71 | 0.02 | 0.02 | 0.03 | 0.02 | 0.00 | 1.665 | 0.007 | 0.14 | 6.2 |
| 2.0 | 2.78 | 2.81 | 2.70 | 0.02 | 0.02 | 0.04 | 0.04 | 0.00 | 1.663 | 0.009 | 0.19 | 6.2 |
| 2.1 | 2.79 | 2.82 | 2.70 | 0.02 | 0.00 | 0.01 | 0.02 | 0.00 | 1.665 | 0.003 | 0.06 | 6.2 |
| 2.2 | 2.82 | 2.85 | 2.73 | 0.02 | 0.00 | 0.00 | 0.00 | 0.00 | 1.674 | 0.000 | 0.00 | 6.3 |
| 2.3 | 2.84 | 2.88 | 2.77 | 0.02 | 0.00 | 0.00 | 0.00 | 0.00 | 1.683 | 0.000 | 0.00 | 6.5 |
| 2.4 | 2.87 | 2.91 | 2.84 | 0.02 | 0.00 | 0.00 | 0.02 | 0.00 | 1.695 | 0.002 | 0.05 | 6.6 |
| 2.5 | 2.90 | 2.95 | 2.89 | 0.02 | 0.01 | 0.01 | 0.11 | 0.00 | 1.707 | 0.012 | 0.30 | 6.8 |
| 2.6 | 2.94 | 2.99 | 2.85 | 0.03 | 0.02 | 0.02 | 0.20 | 0.00 | 1.710 | 0.024 | 0.63 | 6.9 |
| 2.7 | 2.97 | 3.04 | 2.75 | 0.03 | 0.03 | 0.03 | 0.23 | 0.01 | 1.709 | 0.028 | 0.78 | 6.9 |
| 2.8 | 3.06 | 3.16 | 2.68 | 0.01 | 0.06 | 0.06 | 0.13 | 0.01 | 1.723 | 0.025 | 0.70 | 7.0 |
| 2.9 | 3.10 | 3.21 | 2.78 | 0.01 | 0.23 | 0.30 | 0.09 | -0.01 | 1.741 | 0.059 | 1.72 | 7.3 |
| 3.0 | 2.92 | 2.96 | 2.79 | 0.04 | 0.28 | 0.38 | 0.16 | -0.01 | 1.701 | 0.080 | 2.42 | 6.8 |
| 3.1 | 2.89 | 2.89 | 2.74 | 0.04 | 0.14 | 0.20 | 0.12 | 0.01 | 1.686 | 0.046 | 1.43 | 6.6 |
| 3.2 | 3.00 | 3.00 | 2.78 | 0.03 | 0.06 | 0.08 | 0.05 | 0.02 | 1.711 | 0.019 | 0.62 | 6.9 |
| 3.3 | 3.19 | 3.25 | 2.87 | 0.02 | 0.10 | 0.11 | 0.03 | 0.02 | 1.762 | 0.022 | 0.75 | 7.6 |
| 3.4 | 3.25 | 3.34 | 2.99 | 0.01 | 0.39 | 0.47 | 0.05 | 0.02 | 1.788 | 0.085 | 2.94 | 8.1 |
| 3.5 | 2.99 | 2.99 | 3.11 | -0.01 | 0.42 | 0.55 | 0.16 | 0.01 | 1.743 | 0.109 | 3.86 | 7.5 |
| 3.6 | 3.10 | 3.02 | 3.14 | 0.00 | 0.26 | 0.32 | 0.40 | -0.01 | 1.759 | 0.092 | 3.37 | 7.7 |
| 3.7 | 3.30 | 3.24 | 2.89 | 0.03 | 0.50 | 0.40 | 0.57 | -0.02 | 1.778 | 0.138 | 5.18 | 8.1 |
| 3.8 | 3.05 | 3.19 | 2.72 | 0.02 | 0.83 | 0.74 | 0.36 | 0.01 | 1.737 | 0.185 | 7.13 | 7.7 |
| 3.9 | 2.69 | 2.86 | 2.81 | 0.01 | 0.73 | 0.78 | 0.29 | -0.02 | 1.679 | 0.179 | 7.07 | 6.9 |
| 4.0 | 2.61 | 2.74 | 2.87 | 0.04 | 0.47 | 0.59 | 0.26 | -0.01 | 1.660 | 0.133 | 5.39 | 6.4 |
| 4.1 | 2.67 | 2.73 | 2.93 | 0.03 | 0.35 | 0.51 | 0.36 | 0.02 | 1.671 | 0.121 | 5.04 | 6.5 |
| 4.2 | 2.75 | 2.75 | 2.84 | 0.00 | 0.23 | 0.36 | 0.36 | 0.02 | 1.669 | 0.095 | 4.05 | 6.4 |
| 4.3 | 2.89 | 2.88 | 2.96 | -0.01 | 0.26 | 0.38 | 0.29 | -0.02 | 1.709 | 0.091 | 3.98 | 7.0 |
| 4.4 | 2.86 | 2.81 | 3.02 | 0.04 | 0.29 | 0.37 | 0.52 | -0.04 | 1.707 | 0.116 | 5.18 | 7.0 |
| 4.5 | 2.92 | 2.93 | 2.78 | 0.06 | 0.23 | 0.31 | 0.65 | 0.00 | 1.700 | 0.117 | 5.32 | 6.9 |
| 4.6 | 2.98 | 2.95 | 2.56 | 0.04 | 0.25 | 0.37 | 0.43 | 0.02 | 1.684 | 0.103 | 4.81 | 6.6 |
| 4.7 | 3.06 | 2.98 | 2.71 | 0.04 | 0.24 | 0.33 | 0.18 | 0.01 | 1.709 | 0.073 | 3.45 | 6.9 |
| 4.8 | 3.15 | 3.08 | 2.88 | 0.04 | 0.32 | 0.34 | 0.19 | 0.02 | 1.745 | 0.081 | 3.96 | 7.4 |
| 4.9 | 3.14 | 3.12 | 3.00 | 0.03 | 0.40 | 0.44 | 0.21 | 0.03 | 1.759 | 0.100 | 4.95 | 7.7 |
| 5.0 | 3.16 | 3.13 | 3.18 | 0.01 | 0.44 | 0.51 | 0.33 | 0.03 | 1.780 | 0.120 | 6.06 | 8.1 |
| 5.1 | 3.12 | 3.05 | 3.11 | -0.01 | 0.51 | 0.56 | 0.65 | 0.02 | 1.766 | 0.161 | 8.33 | 8.0 |
| 5.2 | 3.10 | 3.05 | 2.83 | 0.00 | 0.50 | 0.48 | 0.62 | -0.01 | 1.737 | 0.153 | 8.08 | 7.6 |
| 5.3 | 3.11 | 3.10 | 2.82 | 0.01 | 0.49 | 0.52 | 0.42 | -0.02 | 1.741 | 0.137 | 7.36 | 7.5 |
| 5.4 | 3.15 | 3.11 | 2.96 | 0.04 | 0.49 | 0.51 | 0.40 | -0.02 | 1.758 | 0.133 | 7.27 | 7.8 |
| 5.5 | 3.20 | 3.19 | 2.96 | 0.04 | 0.56 | 0.54 | 0.48 | 0.00 | 1.772 | 0.148 | 8.26 | 8.0 |
| 5.6 | 3.14 | 3.17 | 2.93 | 0.03 | 0.61 | 0.63 | 0.40 | -0.01 | 1.762 | 0.155 | 8.81 | 7.9 |
| 5.7 | 3.12 | 3.14 | 3.07 | 0.04 | 0.57 | 0.62 | 0.34 | -0.01 | 1.769 | 0.144 | 8.32 | 8.0 |
| 5.8 | 3.18 | 3.20 | 3.19 | 0.04 | 0.52 | 0.61 | 0.45 | -0.02 | 1.793 | 0.147 | 8.63 | 8.3 |
| 5.9 | 3.24 | 3.19 | 3.20 | 0.05 | 0.60 | 0.72 | 0.56 | -0.03 | 1.801 | 0.174 | 10.38 | 8.5 |
| 6.0 | 3.19 | 3.08 | 3.18 | 0.07 | 0.59 | 0.65 | 0.63 | -0.04 | 1.784 | 0.175 | 10.63 | 8.3 |
| 6.1 | 3.28 | 3.17 | 3.16 | 0.13 | 0.47 | 0.48 | 0.62 | -0.03 | 1.796 | 0.146 | 9.05 | 8.4 |
| 6.2 | 3.56 | 3.45 | 3.24 | 0.13 | 0.56 | 0.45 | 0.66 | 0.05 | 1.854 | 0.149 | 9.39 | 9.2 |
| 6.3 | 3.57 | 3.68 | 3.19 | 0.08 | 0.88 | 0.72 | 0.77 | 0.06 | 1.877 | 0.210 | 13.42 | 9.8 |
| 6.4 | 3.36 | 3.61 | 3.15 | 0.08 | 0.96 | 0.97 | 0.68 | 0.05 | 1.851 | 0.235 | 15.24 | 9.5 |
| 6.5 | 3.34 | 3.63 | 3.29 | 0.08 | 0.78 | 1.09 | 0.67 | 0.05 | 1.864 | 0.228 | 14.99 | 9.7 |
| 6.6 | 3.58 | 3.41 | 3.38 | 0.11 | 0.86 | 1.40 | 0.78 | 0.07 | 1.879 | 0.269 | 18.00 | 10.2 |
| 6.7 | 3.50 | 3.11 | 3.46 | 0.10 | 1.08 | 1.26 | 0.87 | 0.12 | 1.855 | 0.288 | 19.54 | 9.9 |
| 6.8 | 3.49 | 3.14 | 3.58 | 0.06 | 1.01 | 1.05 | 1.12 | 0.17 | 1.867 | 0.285 | 19.62 | 10.0 |
| 6.9 | 3.57 | 3.33 | 3.30 | -0.03 | 1.21 | 1.08 | 1.48 | 0.17 | 1.874 | 0.335 | 23.43 | 10.5 |
| 7.0 | 3.34 | 3.22 | 2.95 | -0.06 | 1.27 | 1.28 | 1.32 | 0.10 | 1.816 | 0.355 | 25.15 | 9.8 |
| 7.1 | 3.37 | 3.04 | 2.95 | -0.05 | 1.07 | 1.07 | 1.09 | 0.10 | 1.792 | 0.301 | 21.65 | 9.1 |
| 7.2 | 3.60 | 3.28 | 3.10 | -0.12 | 1.11 | 0.85 | 0.99 | 0.08 | 1.844 | 0.267 | 19.49 | 9.6 |
| 7.3 | 3.69 | 3.55 | 3.24 | -0.10 | 1.32 | 0.96 | 1.06 | -0.04 | 1.892 | 0.294 | 21.78 | 10.4 |
| 7.4 | 3.66 | 3.72 | 3.30 | 0.00 | 1.46 | 1.12 | 1.16 | -0.07 | 1.915 | 0.325 | 24.41 | 11.0 |
| 7.5 | 3.64 | 3.82 | 3.33 | 0.07 | 1.59 | 1.46 | 1.29 | -0.02 | 1.933 | 0.374 | 28.42 | 11.5 |
| 7.6 | 3.58 | 3.60 | 3.27 | 0.07 | 1.64 | 1.62 | 1.32 | 0.05 | 1.909 | 0.400 | 30.79 | 11.4 |
| 7.7 | 3.69 | 3.65 | 3.46 | 0.05 | 1.70 | 1.62 | 1.34 | 0.09 | 1.940 | 0.401 | 31.30 | 11.9 |
| 7.8 | 3.74 | 3.66 | 3.50 | -0.01 | 1.93 | 1.81 | 1.76 | 0.13 | 1.963 | 0.467 | 36.89 | 12.7 |
| 7.9 | 3.70 | 3.66 | 3.18 | -0.08 | 2.23 | 1.98 | 1.89 | 0.06 | 1.946 | 0.523 | 41.85 | 13.0 |
| 8.0 | 3.41 | 3.50 | 3.14 | 0.01 | 2.45 | 2.22 | 1.86 | 0.05 | 1.916 | 0.568 | 46.07 | 13.2 |
| 8.1 | 3.27 | 3.37 | 3.02 | -0.08 | 2.47 | 2.23 | 2.00 | 0.16 | 1.890 | 0.591 | 48.52 | 13.1 |
| 8.2 | 3.05 | 3.29 | 2.91 | -0.18 | 2.67 | 2.38 | 2.00 | 0.03 | 1.866 | 0.630 | 52.34 | 13.3 |
| 8.3 | 2.70 | 3.13 | 2.79 | -0.15 | 2.60 | 2.44 | 2.07 | -0.06 | 1.817 | 0.652 | 54.86 | 13.1 |
| 8.4 | 2.57 | 3.02 | 2.68 | -0.08 | 2.40 | 2.49 | 1.98 | -0.14 | 1.781 | 0.643 | 54.76 | 12.6 |
| 8.5 | 2.58 | 2.93 | 2.76 | 0.00 | 2.28 | 2.58 | 2.06 | -0.13 | 1.782 | 0.648 | 55.79 | 12.6 |
| 8.6 | 2.60 | 2.72 | 2.52 | 0.03 | 2.26 | 2.67 | 2.28 | -0.12 | 1.755 | 0.685 | 59.68 | 12.9 |
| 8.7 | 2.64 | 2.48 | 2.23 | 0.10 | 2.28 | 2.60 | 2.11 | -0.14 | 1.708 | 0.683 | 60.21 | 12.4 |
| 8.8 | 2.61 | 2.39 | 2.21 | 0.25 | 2.42 | 2.48 | 1.99 | -0.07 | 1.692 | 0.678 | 60.47 | 12.2 |
| 8.9 | 2.44 | 2.33 | 2.09 | 0.23 | 2.49 | 2.42 | 1.93 | 0.18 | 1.661 | 0.687 | 61.95 | 12.0 |
| 9.0 | 2.28 | 2.29 | 2.02 | 0.00 | 2.42 | 2.37 | 1.73 | 0.20 | 1.626 | 0.668 | 60.96 | 11.4 |
| 9.1 | 2.24 | 2.21 | 2.12 | -0.04 | 2.33 | 2.31 | 1.59 | 0.10 | 1.614 | 0.643 | 59.30 | 10.9 |
| 9.2 | 2.21 | 2.23 | 2.20 | -0.03 | 2.31 | 2.20 | 1.56 | 0.07 | 1.613 | 0.627 | 58.44 | 10.7 |
| 9.3 | 2.21 | 2.30 | 2.24 | -0.04 | 2.22 | 2.12 | 1.53 | 0.06 | 1.617 | 0.605 | 56.99 | 10.4 |
| 9.4 | 2.30 | 2.46 | 2.30 | -0.05 | 2.30 | 2.19 | 1.50 | 0.04 | 1.649 | 0.605 | 57.61 | 10.7 |
| 9.5 | 2.19 | 2.49 | 2.39 | -0.06 | 2.37 | 2.37 | 1.49 | 0.01 | 1.657 | 0.626 | 60.31 | 11.1 |
| 9.6 | 2.14 | 2.42 | 2.46 | -0.05 | 2.37 | 2.56 | 1.53 | -0.05 | 1.662 | 0.648 | 63.03 | 11.5 |
| 9.7 | 2.06 | 2.19 | 2.53 | 0.02 | 2.37 | 2.68 | 1.58 | -0.06 | 1.646 | 0.671 | 65.95 | 11.8 |
| 9.8 | 2.06 | 1.99 | 2.59 | 0.04 | 2.31 | 2.58 | 1.65 | -0.03 | 1.630 | 0.668 | 66.37 | 11.7 |
| 9.9 | 2.09 | 2.01 | 2.62 | 0.06 | 2.38 | 2.46 | 1.75 | -0.03 | 1.639 | 0.670 | 67.26 | 11.8 |
| 10.0 | 2.03 | 2.04 | 2.63 | 0.08 | 2.44 | 2.49 | 1.82 | 0.03 | 1.644 | 0.684 | 69.37 | 12.1 |
| 10.1 | 2.00 | 2.07 | 2.66 | 0.04 | 2.48 | 2.56 | 1.94 | 0.03 | 1.655 | 0.703 | 71.95 | 12.4 |
| 10.2 | 1.93 | 2.06 | 2.66 | 0.06 | 2.59 | 2.71 | 2.07 | 0.02 | 1.661 | 0.738 | 76.34 | 13.1 |
| 10.3 | 1.77 | 1.92 | 2.59 | 0.05 | 2.62 | 2.94 | 2.21 | 0.03 | 1.646 | 0.788 | 82.22 | 13.9 |
| 10.4 | 1.69 | 1.59 | 2.51 | 0.07 | 2.57 | 3.01 | 2.26 | 0.02 | 1.609 | 0.812 | 85.56 | 14.1 |
| 10.5 | 1.67 | 1.37 | 2.50 | 0.10 | 2.63 | 2.93 | 2.33 | 0.06 | 1.591 | 0.827 | 88.01 | 14.4 |
| 10.6 | 1.53 | 1.19 | 2.55 | 0.05 | 2.73 | 2.86 | 2.46 | 0.09 | 1.576 | 0.851 | 91.45 | 14.9 |
| 10.7 | 1.26 | 1.01 | 2.51 | 0.06 | 2.72 | 2.77 | 2.79 | 0.06 | 1.547 | 0.894 | 96.90 | 15.7 |
| 10.8 | 1.15 | 0.84 | 2.16 | 0.10 | 2.54 | 2.55 | 3.05 | 0.10 | 1.488 | 0.912 | 99.85 | 15.7 |
| 10.9 | 1.12 | 0.89 | 1.83 | 0.09 | 2.51 | 2.35 | 3.10 | 0.16 | 1.453 | 0.912 | 100.77 | 15.4 |
| 11.0 | 0.98 | 0.96 | 1.45 | 0.04 | 2.48 | 2.29 | 3.06 | 0.23 | 1.410 | 0.925 | 103.14 | 15.4 |
| 11.1 | 0.85 | 0.96 | 1.22 | -0.09 | 2.29 | 2.37 | 2.86 | 0.23 | 1.361 | 0.921 | 103.57 | 15.2 |
| 11.2 | 0.91 | 0.80 | 1.05 | -0.15 | 2.16 | 2.36 | 2.67 | 0.11 | 1.320 | 0.908 | 103.07 | 14.9 |
| 11.3 | 0.93 | 0.67 | 0.98 | -0.09 | 2.06 | 2.26 | 2.43 | 0.06 | 1.278 | 0.879 | 100.72 | 14.3 |
| 11.4 | 1.09 | 0.67 | 1.06 | -0.08 | 2.11 | 2.10 | 2.27 | 0.07 | 1.283 | 0.840 | 97.10 | 13.4 |
| 11.5 | 0.98 | 0.65 | 1.14 | -0.08 | 2.31 | 2.11 | 2.25 | 0.03 | 1.292 | 0.862 | 100.45 | 13.9 |
| 11.6 | 0.74 | 0.54 | 1.17 | -0.02 | 2.32 | 2.04 | 2.30 | 0.02 | 1.261 | 0.880 | 103.49 | 14.6 |
| 11.7 | 0.54 | 0.44 | 1.10 | -0.01 | 2.17 | 1.91 | 2.52 | 0.11 | 1.225 | 0.898 | 106.49 | 15.2 |
| 12.0 | 0.37 | 0.60 | 0.44 | -0.09 | 1.71 | 1.65 | 2.03 | 0.00 | 1.078 | 0.833 | 101.33 | 14.0 |
| 12.5 | 0.70 | 0.56 | 0.58 | -0.11 | 1.48 | 1.38 | 1.66 | 0.09 | 1.058 | 0.712 | 90.21 | 10.8 |
| 13.0 | 0.60 | 0.74 | 0.70 | -0.08 | 1.33 | 1.07 | 1.27 | -0.05 | 1.020 | 0.598 | 78.78 | 8.1 |
| 13.5 | 0.62 | 0.77 | 0.69 | 0.03 | 0.96 | 0.92 | 0.86 | -0.06 | 0.959 | 0.477 | 65.31 | 5.7 |
| 14.0 | 0.83 | 0.93 | 1.03 | 0.01 | 0.86 | 0.85 | 0.90 | -0.04 | 1.050 | 0.414 | 58.79 | 4.0 |
| 14.5 | 1.05 | 1.13 | 1.14 | 0.01 | 0.81 | 0.89 | 0.77 | -0.02 | 1.116 | 0.369 | 54.25 | 3.3 |
| 15.0 | 1.09 | 1.09 | 1.25 | -0.01 | 0.85 | 0.87 | 0.83 | 0.00 | 1.134 | 0.375 | 57.04 | 3.4 |
| 15.5 | 1.17 | 1.22 | 1.37 | -0.01 | 0.83 | 0.81 | 0.91 | 0.02 | 1.177 | 0.360 | 56.60 | 3.3 |
| 16.0 | 1.21 | 1.26 | 1.46 | -0.03 | 0.84 | 0.92 | 0.98 | 0.04 | 1.206 | 0.377 | 61.21 | 3.7 |
| 16.5 | 1.17 | 1.24 | 1.35 | 0.00 | 0.93 | 1.02 | 1.20 | 0.02 | 1.201 | 0.436 | 72.94 | 4.6 |
| 17.0 | 1.20 | 1.18 | 1.27 | -0.04 | 0.90 | 0.93 | 1.18 | 0.01 | 1.183 | 0.425 | 73.26 | 4.3 |
| 17.5 | 1.16 | 1.18 | 1.17 | -0.01 | 0.96 | 1.11 | 1.14 | -0.02 | 1.173 | 0.456 | 80.88 | 4.8 |
| 18.0 | 1.18 | 1.13 | 1.10 | 0.00 | 0.98 | 1.03 | 1.21 | 0.00 | 1.162 | 0.461 | 84.19 | 4.9 |
| 18.5 | 1.15 | 1.07 | 1.08 | -0.01 | 1.03 | 1.06 | 1.15 | 0.00 | 1.149 | 0.470 | 88.06 | 5.0 |
| 19.0 | 1.12 | 1.03 | 1.02 | -0.02 | 0.96 | 1.03 | 1.18 | 0.01 | 1.131 | 0.467 | 90.02 | 5.0 |
| 19.5 | 1.19 | 1.07 | 0.97 | -0.03 | 1.01 | 0.97 | 1.12 | 0.00 | 1.133 | 0.455 | 89.94 | 4.8 |
| 20.0 | 1.06 | 1.07 | 0.96 | -0.02 | 1.10 | 0.97 | 1.09 | -0.03 | 1.118 | 0.470 | 95.26 | 5.0 |
| 20.5 | 1.05 | 1.03 | 0.87 | -0.02 | 1.07 | 1.02 | 1.04 | 0.00 | 1.099 | 0.476 | 98.92 | 5.1 |
| 21.0 | 0.97 | 1.01 | 0.93 | -0.02 | 1.02 | 1.04 | 1.09 | 0.02 | 1.094 | 0.479 | 102.00 | 5.2 |
| 21.5 | 0.94 | 0.95 | 0.89 | -0.02 | 1.02 | 1.08 | 1.09 | -0.01 | 1.081 | 0.491 | 106.89 | 5.4 |
| 22.0 | 0.95 | 0.92 | 0.90 | -0.01 | 1.07 | 1.05 | 1.09 | 0.01 | 1.081 | 0.494 | 110.17 | 5.5 |
| 22.5 | 0.88 | 0.94 | 0.77 | -0.03 | 1.06 | 0.99 | 1.10 | -0.01 | 1.055 | 0.499 | 113.72 | 5.7 |
| 23.0 | 0.86 | 0.89 | 0.73 | 0.00 | 0.96 | 1.01 | 1.00 | -0.04 | 1.029 | 0.482 | 112.44 | 5.4 |
| 23.5 | 0.86 | 0.80 | 0.71 | 0.01 | 0.99 | 0.98 | 0.95 | -0.02 | 1.011 | 0.483 | 115.00 | 5.5 |
| 24.0 | 0.83 | 0.86 | 0.64 | -0.01 | 0.96 | 0.96 | 0.90 | 0.00 | 0.998 | 0.470 | 114.40 | 5.3 |
| 24.5 | 0.82 | 0.85 | 0.65 | 0.01 | 0.99 | 1.01 | 0.86 | -0.04 | 1.000 | 0.477 | 118.44 | 5.4 |
| 25.0 | 0.78 | 0.75 | 0.68 | 0.01 | 1.03 | 1.09 | 0.88 | 0.00 | 0.995 | 0.502 | 127.14 | 6.0 |

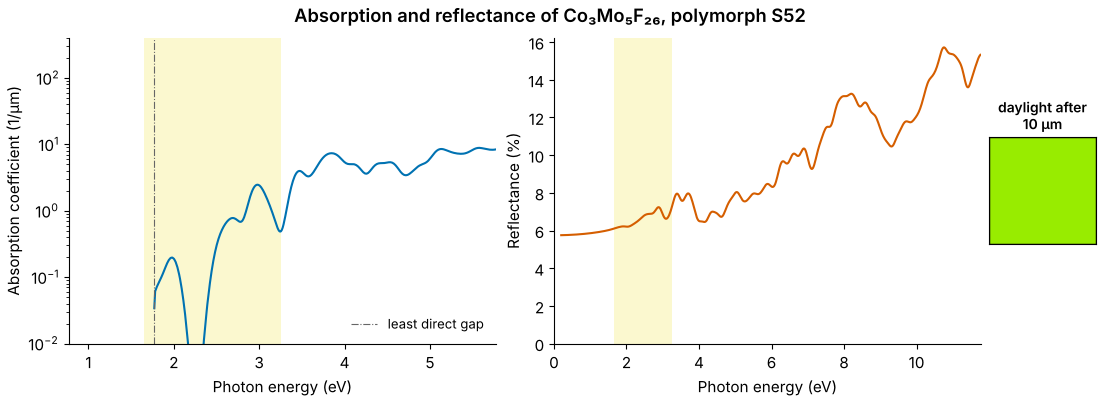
The absorption coefficient of the mean permittivity (left), and the reflectance face on as a mean over polarisations, smoothed by 0.05 eV (middle), moved up by 1.00 eV to HSE06's gap. Yellow marks the visible range. The square is the colour of daylight after 10 µm of the crystal, with no loss to reflection.

Daylight that has passed 10 µm of the crystal has the CIELAB coordinates L* 85, a* -57, b* 118, which is yellow-green. With no shift it has L* 6, a* -13, b* 11, which is black. Daylight and the eye are the CIE's standards, D65 and the observer of 1931.

These are the most prominent peaks of the mean ε₂ between bands below 12 eV, after smoothing by 0.1 eV. The shares are those of the transitions within 0.25 eV of each, by the shells on which they start and end.

| Energy (eV) | ε₂ | Largest shares |
| --- | --- | --- |
| 3.84 | 0.57 | Mo d → Mo d 39%, Co d → Mo d 24% and F p → Mo d 17% |
| 8.62 | 2.35 | F p → Mo d 60%, F p → F p 12% and F p → Co d 9% |
| 10.72 | 2.72 | F p → Mo d 50%, F p → Co d 17% and F p → F p 13% |

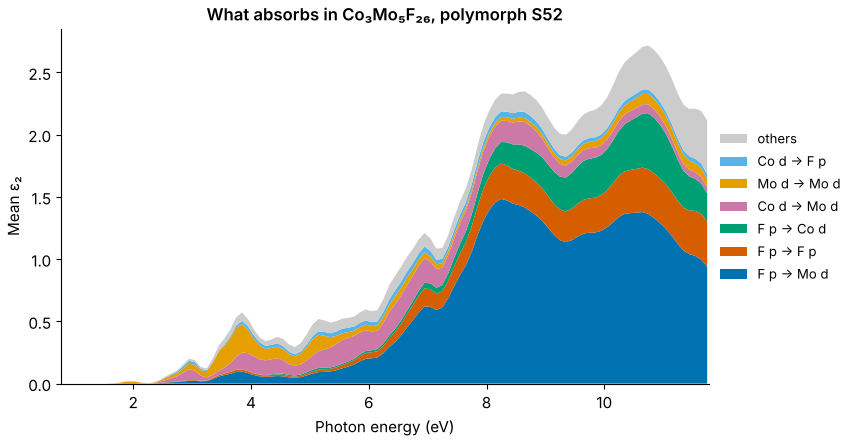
The mean ε₂, moved up by 1.00 eV to HSE06's gap, smoothed by 0.1 eV and split by the shells on which its transitions start and end. The shares are those at the coarser mesh's points, by the states' weights in the atoms' spheres.

#### Energy loss and films

A fast electron loses energy in proportion to −Im(1/ε), which peaks at a plasmon, where ε₁ passes through zero. A peak at which ε₁ stays far from zero comes from transitions between bands, and the main plasmon can lie above the range shown. Local fields, which are left out, move such peaks, and transitions above 30 eV count here only by their static part.

A free-standing film of thickness d passes the share |(1 − r²) e^(iδ) / (1 − r² e^(2iδ))|² of the light, with r = (√ε − 1)/(√ε + 1) and δ = 2π √ε d/λ. The table gives it in %, for the mean permittivity.

| Wavelength (nm) | 50 nm | 200 nm | 1000 nm |
| --- | --- | --- | --- |
| 193 | 42.8 | 4.1 | 0.0 |
| 248 | 62.7 | 26.4 | 0.2 |
| 355 | 62.7 | 42.2 | 1.7 |
| 405 | 71.5 | 58.1 | 13.5 |
| 486 | 77.8 | 71.1 | 58.8 |
| 589 | 85.2 | 94.5 | 78.0 |
| 656 | 86.6 | 97.0 | 85.2 |
| 1064 | 94.5 | 81.2 | 98.2 |
| 1550 | 97.3 | 80.2 | 97.1 |
| 2500 | 98.9 | 87.8 | 85.1 |

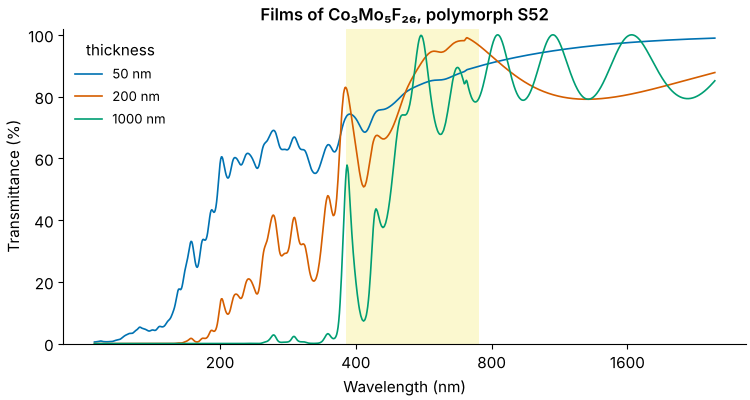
The transmittance of free-standing films of fine grains, with their interference fringes, moved up by 1.00 eV to HSE06's gap. Yellow marks the visible range.

#### Refractive index

Under the gap the principal indices are the roots of the tensor's eigenvalues, and the birefringence is the greatest less the least. The lattice's part, which lowers the index in the infrared, is left out.

| Wavelength (nm) | Least | Middle | Greatest | Mean | Birefringence |
| --- | --- | --- | --- | --- | --- |
| 1064 | 1.620 | 1.648 | 1.656 | 1.642 | 0.036 |
| 1550 | 1.614 | 1.642 | 1.650 | 1.636 | 0.036 |
| 2500 | 1.611 | 1.639 | 1.647 | 1.632 | 0.035 |
| 5000 | 1.610 | 1.638 | 1.645 | 1.631 | 0.035 |

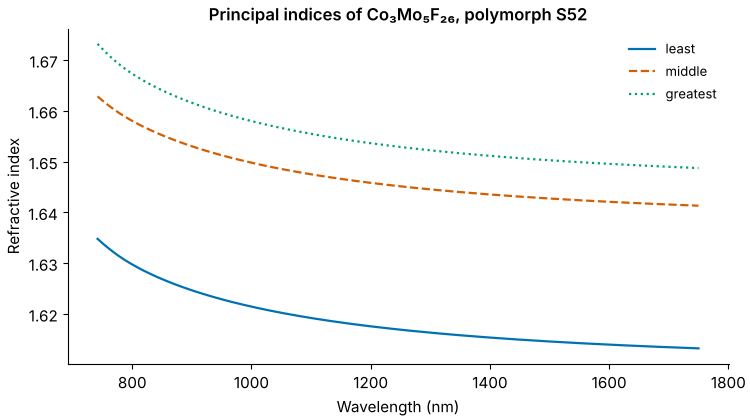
The three principal refractive indices where the crystal doesn't absorb by direct transitions, moved up by 1.00 eV to HSE06's gap. The lattice's part is left out.

Up to 1.33 eV the mean permittivity fits Sellmeier's form n² = 2.2632 + 0.3959 λ²/(λ² − 0.09354), with λ in µm, and misses by 2.2e-05 as a root mean square. From it come the group index, n − λ dn/dλ, and the dispersion of the group velocity, λ³/(2πc²) d²n/dλ². The lattice's part, which turns the dispersion negative in the infrared, is left out.

| Wavelength (nm) | Index | Group index | Dispersion (fs²/mm) |
| --- | --- | --- | --- |
| 1064 | 1.642 | 1.665 | 149 |
| 1550 | 1.636 | 1.646 | 88 |
| 2500 | 1.633 | 1.636 | 51 |

#### As a solar absorber

A film of thickness d with a mirror behind it absorbs the share 1 − exp(−2αd) of each energy in the standard spectrum AM1.5G (ASTM G173, 1000 W/m²), which gives its short-circuit current J. Its dark current is taken as the emission of a perfect absorber with its gap of 1.7415 eV, without spin–orbit coupling, at 300 K: J₀ = 2πq (kT)³ (x² + 2x + 2) exp(−x)/(h³c²) = 7.09e-24 mA/cm², with q the electron's charge and x the gap over kT. So a weak edge lowers the current, and isn't allowed to raise the open-circuit voltage, V = kT ln(J/J₀ + 1)/q. The efficiency is the greatest power on the diode's curve, J × V × the fill factor, over the sunlight's. All the sunlight above the gap would give 21.3 mA/cm² and 28.3%, which is Shockley and Queisser's limit. Defects, reflection and transport are left out.

| Thickness (nm) | J (mA/cm²) | Share of the light above the gap (%) | V (V) | Fill factor | Efficiency (%) |
| --- | --- | --- | --- | --- | --- |
| 50 | 0.88 | 4 | 1.375 | 0.908 | 1.1 |
| 100 | 1.61 | 8 | 1.390 | 0.909 | 2.0 |
| 200 | 2.76 | 13 | 1.404 | 0.909 | 3.5 |
| 500 | 5.03 | 24 | 1.420 | 0.910 | 6.5 |
| 1000 | 7.23 | 34 | 1.429 | 0.911 | 9.4 |
| 2000 | 9.72 | 46 | 1.437 | 0.911 | 12.7 |
| 5000 | 13.13 | 62 | 1.445 | 0.911 | 17.3 |

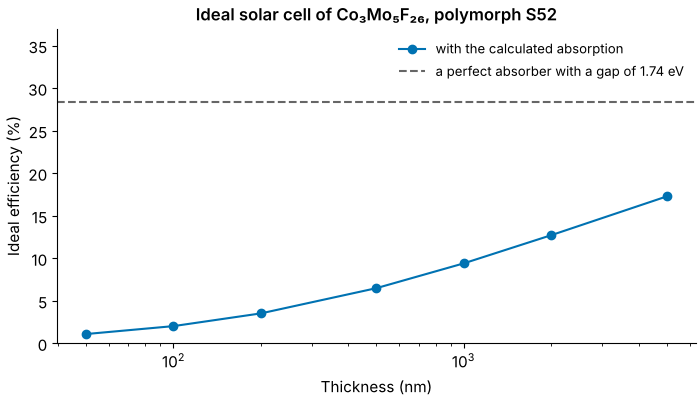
An ideal solar cell's efficiency against the film's thickness, with two passes of the light and a perfect absorber's dark current.

#### Error bars

Each value was found again from the coarser mesh's spectrum, and with the gap raised by its own error bar. Its error bar is the root of the sum of the two changes' squares. That covers the sampling of the Brillouin zone alone. The last column has each value with r²SCAN+rVV10+U's own gap. Neither covers excitons, local fields or the lattice's motion.

|  | Finer mesh | Coarser mesh | Gap raised by its error bar | ± | With no shift |
| --- | --- | --- | --- | --- | --- |
| Mean electronic permittivity after the shift | 2.659 | 2.665 | 2.643 | 0.017 | 2.858 |
| Least principal permittivity | 2.591 | 2.593 | 2.576 | 0.015 | 2.776 |
| Greatest principal permittivity | 2.705 | 2.715 | 2.688 | 0.019 | 2.917 |
| Mean index at 1064 nm | 1.6415 | 1.6435 | 1.6360 | 0.0059 | – |
| Birefringence at 1064 nm without local fields | 0.0364 | 0.0391 | 0.0358 | 0.0028 | – |
| Energy at which absorption first reaches 1 per µm (eV) | 2.847 | 2.790 | 2.941 | 0.109 | 1.891 |
| Absorption 0.5 eV above the least direct gap (1/µm) | 0.00 | 0.00 | 0.00 | 0.00 | 0.00 |
| Absorption 1 eV above the least direct gap (1/µm) | 0.69 | 0.85 | 0.71 | 0.17 | 0.43 |
| Ideal solar efficiency of a 500 nm film (%) | 6.49 | 6.22 | 5.85 | 0.70 | 7.28 |
| Ideal solar efficiency of a 2 µm film (%) | 12.72 | 12.34 | 11.70 | 1.09 | 12.33 |
| Solar limit of a perfect absorber with the same gap (%) | 28.32 | 28.32 | 26.36 | 1.96 | 24.86 |
| Reflectance at 589 nm (%) | 6.23 | 6.27 | 6.15 | 0.09 | 6.99 |

The error bar of HSE06's gaps is the 0.0962 eV between its two meshes, and covers the mesh alone.

#### Limits

The run with spin–orbit coupling gave no result, because the electrons didn't settle.

The shift rests on HSE06. Another hybrid can give another gap, which the error bars don't cover.

Local fields differ between the axes, so they can change the birefringence by far more than its error bar here. A self-consistent response to a field includes them, and this spectrum doesn't.

Gaussians at a few k-points give the absorption just above the edge as separate bumps, and what they spill under the least direct gap is cut from ε₂ but kept in ε₁. So the onset and any thin film's efficiency are rough.

Transitions within an open shell (d–d or f–f), which are weak but can set a crystal's colour, aren't described by independent electrons. Nor are the multiplets and the pull of a hole left in such a shell, so an edge that starts on one is rough.





Further known sources of error: the limited number of empty bands.

## Carrier masses of Co3Mo5F26 (S52)

The bands are VASP's, in r²SCAN, with a Hubbard U where the polymorph has one.

The values are those of state S52, which stands for the polymorph.

### The bands

The cell, in Å, is the one relaxed in r²SCAN+rVV10, with 34 atoms. Tensors below are in its Cartesian frame, directions in square brackets are the nearest short multiples of its vectors, within 8°, and k-points are fractions of its reciprocal vectors.

```
    4.8278    -5.8505     0.0286
    4.8278     5.8505     0.0286
    0.0288     0.0000     7.6702
```

The density was found in r²SCAN+U without spin–orbit coupling, in VASP, with plane waves to 500 eV on a 4×4×4 mesh. rVV10, which serves the forces, is left out. U − J is 2.5 eV on Co d, as fixed by matching HSE06's moment in this compound; 1.3 eV on Mo d, as fixed by matching half of HSE06's gap in this compound. The moments were started opposed, as in the lowest of the calculated orders, and the cell ended with 5.0 μB. That state is kept at every temperature. That parts the two spins' edges by 716 meV for holes and 35 meV for electrons. Once heat disorders the moments both spins would count alike, which can double a band's effective density of states and add up to (k/e) ln 2 to the size of its Seebeck coefficient.

VASP printed these iterations, with the energy, its change and the residuals:

```
       N       E                     dE             d eps       ncg     rms          rms(c)
DAV:   1     0.516072064673E+04    0.51607E+04   -0.17300E+05 53190   0.254E+03
DAV:   2     0.370487163980E+03   -0.47902E+04   -0.45416E+04 45680   0.127E+03
DAV:   3    -0.436640297136E+03   -0.80713E+03   -0.78502E+03 51795   0.539E+02
DAV:   4    -0.503122704464E+03   -0.66482E+02   -0.62695E+02 53050   0.152E+02
DAV:   5    -0.509889604840E+03   -0.67669E+01   -0.61968E+01 47390   0.339E+01
DAV:   6    -0.511601881787E+03   -0.17123E+01   -0.15683E+01 52850   0.158E+01    0.561E+01
DAV:   7    -0.366889449118E+03    0.14471E+03   -0.13437E+02 45260   0.149E+02    0.774E+01
DAV:   8    -0.336801232707E+03    0.30088E+02   -0.63631E+01 47120   0.189E+02    0.285E+01
DAV:   9    -0.340558719035E+03   -0.37575E+01   -0.63917E+01 51180   0.622E+01    0.525E+01
DAV:  10    -0.333129037001E+03    0.74297E+01   -0.27599E+01 51900   0.673E+01    0.280E+01
DAV:  11    -0.333587539405E+03   -0.45850E+00   -0.13123E+01 49740   0.305E+01    0.197E+01
DAV:  12    -0.334817657498E+03   -0.12301E+01   -0.43765E+00 50340   0.198E+01    0.129E+01
DAV:  13    -0.335794036473E+03   -0.97638E+00   -0.38734E-01 49230   0.820E+00    0.115E+01
DAV:  14    -0.337667874366E+03   -0.18738E+01   -0.25982E+00 48550   0.261E+01    0.583E+00
DAV:  15    -0.337975269300E+03   -0.30739E+00   -0.14248E+00 51690   0.148E+01    0.347E+00
DAV:  16    -0.338294715213E+03   -0.31945E+00   -0.28720E-01 48530   0.891E+00    0.200E+00
DAV:  17    -0.338339640128E+03   -0.44925E-01   -0.73026E-02 51870   0.380E+00    0.135E+00
DAV:  18    -0.338351082046E+03   -0.11442E-01   -0.35471E-02 49390   0.350E+00    0.741E-01
DAV:  19    -0.338358405960E+03   -0.73239E-02   -0.13565E-02 52050   0.206E+00    0.468E-01
DAV:  20    -0.338363399732E+03   -0.49938E-02   -0.46452E-03 48040   0.158E+00    0.338E-01
DAV:  21    -0.338367106324E+03   -0.37066E-02   -0.19261E-03 35550   0.100E+00    0.292E-01
DAV:  22    -0.338371316615E+03   -0.42103E-02   -0.15194E-03 35420   0.105E+00    0.267E-01
DAV:  23    -0.338373703681E+03   -0.23871E-02   -0.10052E-03 28850   0.596E-01    0.259E-01
DAV:  24    -0.338377722025E+03   -0.40183E-02   -0.89742E-04 25720   0.905E-01    0.260E-01
DAV:  25    -0.338374238718E+03    0.34833E-02   -0.48914E-04 23550   0.722E-01    0.254E-01
DAV:  26    -0.338356822708E+03    0.17416E-01   -0.11013E-02 40710   0.303E+00    0.294E-01
DAV:  27    -0.338358320571E+03   -0.14979E-02   -0.20194E-03 31690   0.420E-01    0.274E-01
DAV:  28    -0.338363324012E+03   -0.50034E-02   -0.11325E-03 27760   0.101E+00    0.273E-01
DAV:  29    -0.338367961211E+03   -0.46372E-02   -0.36676E-03 39230   0.134E+00    0.348E-01
DAV:  30    -0.338379311175E+03   -0.11350E-01   -0.14327E-02 42910   0.312E+00    0.463E-01
DAV:  31    -0.338389631923E+03   -0.10321E-01   -0.48541E-02 47290   0.582E+00    0.663E-01
DAV:  32    -0.338403311262E+03   -0.13679E-01   -0.10212E-02 46800   0.171E+00    0.312E-01
DAV:  33    -0.338407857198E+03   -0.45459E-02   -0.21292E-03 34420   0.109E+00    0.225E-01
DAV:  34    -0.338414125157E+03   -0.62680E-02   -0.57081E-03 41530   0.201E+00    0.209E-01
DAV:  35    -0.338416936576E+03   -0.28114E-02   -0.21023E-03 29090   0.911E-01    0.208E-01
DAV:  36    -0.338419452328E+03   -0.25158E-02   -0.13780E-03 31550   0.775E-01    0.185E-01
DAV:  37    -0.338418957748E+03    0.49458E-03   -0.57491E-04 25380   0.654E-01    0.155E-01
DAV:  38    -0.338423392061E+03   -0.44343E-02   -0.36863E-03 34410   0.174E+00    0.154E-01
DAV:  39    -0.338425709814E+03   -0.23178E-02   -0.25015E-03 31880   0.946E-01    0.132E-01
DAV:  40    -0.338427651641E+03   -0.19418E-02   -0.15343E-03 31940   0.947E-01    0.117E-01
DAV:  41    -0.338427194373E+03    0.45727E-03   -0.39910E-04 23420   0.337E-01    0.110E-01
DAV:  42    -0.338427414550E+03   -0.22018E-03   -0.23016E-04 18240   0.151E-01    0.109E-01
DAV:  43    -0.338427344888E+03    0.69662E-04   -0.35728E-05 15120   0.107E-01    0.110E-01
DAV:  44    -0.338427240868E+03    0.10402E-03   -0.84551E-05 16910   0.844E-02    0.111E-01
DAV:  45    -0.338428311233E+03   -0.10704E-02   -0.73907E-04 25830   0.834E-01    0.143E-01
DAV:  46    -0.338429692028E+03   -0.13808E-02   -0.60482E-04 24810   0.668E-01    0.126E-01
DAV:  47    -0.338430125015E+03   -0.43299E-03   -0.16299E-04 20470   0.285E-01    0.122E-01
DAV:  48    -0.338430640084E+03   -0.51507E-03   -0.40729E-03 34110   0.166E+00    0.210E-01
DAV:  49    -0.338431972162E+03   -0.13321E-02   -0.13771E-03 30380   0.113E+00    0.106E-01
DAV:  50    -0.338432310361E+03   -0.33820E-03   -0.67446E-04 25990   0.313E-01    0.996E-02
DAV:  51    -0.338432379387E+03   -0.69026E-04   -0.36147E-04 24150   0.343E-01    0.104E-01
DAV:  52    -0.338432258894E+03    0.12049E-03   -0.34020E-04 22860   0.495E-01    0.137E-01
DAV:  53    -0.338432506198E+03   -0.24730E-03   -0.14003E-04 17810   0.136E-01    0.129E-01
DAV:  54    -0.338433045256E+03   -0.53906E-03   -0.10044E-04 18400   0.242E-01    0.116E-01
DAV:  55    -0.338433083770E+03   -0.38514E-04   -0.67154E-05 17750   0.878E-02    0.114E-01
DAV:  56    -0.338433474453E+03   -0.39068E-03   -0.56545E-05 16250   0.233E-01    0.109E-01
DAV:  57    -0.338433934768E+03   -0.46032E-03   -0.74928E-04 24770   0.750E-01    0.147E-01
DAV:  58    -0.338434664076E+03   -0.72931E-03   -0.29194E-04 22810   0.400E-01    0.148E-01
DAV:  59    -0.338434907392E+03   -0.24332E-03   -0.40578E-04 24140   0.149E-01    0.144E-01
DAV:  60    -0.338435343575E+03   -0.43618E-03   -0.80160E-05 17610   0.213E-01    0.132E-01
DAV:  61    -0.338435490892E+03   -0.14732E-03   -0.10041E-04 17530   0.275E-01    0.140E-01
DAV:  62    -0.338435373593E+03    0.11730E-03   -0.46434E-04 25890   0.558E-01    0.172E-01
DAV:  63    -0.338435776049E+03   -0.40246E-03   -0.18422E-04 19330   0.216E-01    0.166E-01
DAV:  64    -0.338437205316E+03   -0.14293E-02   -0.95528E-04 25350   0.824E-01    0.157E-01
DAV:  65    -0.338437477485E+03   -0.27217E-03   -0.39427E-04 25090   0.164E-01    0.150E-01
DAV:  66    -0.338437606063E+03   -0.12858E-03   -0.10133E-04 18900   0.244E-01    0.138E-01
DAV:  67    -0.338437713838E+03   -0.10778E-03   -0.42065E-05 15860   0.202E-01    0.138E-01
DAV:  68    -0.338437651056E+03    0.62783E-04   -0.22939E-05 14530   0.152E-01    0.136E-01
DAV:  69    -0.338437861275E+03   -0.21022E-03   -0.24387E-05 14500   0.172E-01    0.133E-01
DAV:  70    -0.338437880707E+03   -0.19432E-04   -0.10679E-04 16870   0.107E-01    0.134E-01
DAV:  71    -0.338438783947E+03   -0.90324E-03   -0.16643E-03 27370   0.104E+00    0.146E-01
DAV:  72    -0.338438968375E+03   -0.18443E-03   -0.42835E-04 25010   0.575E-01    0.111E-01
DAV:  73    -0.338439038415E+03   -0.70040E-04   -0.21320E-04 23280   0.783E-02    0.108E-01
DAV:  74    -0.338438771326E+03    0.26709E-03   -0.17710E-04 20750   0.430E-01    0.994E-02
DAV:  75    -0.338439696726E+03   -0.92540E-03   -0.11409E-03 25660   0.103E+00    0.117E-01
DAV:  76    -0.338439478823E+03    0.21790E-03   -0.21677E-04 20520   0.462E-01    0.972E-02
DAV:  77    -0.338438939962E+03    0.53886E-03   -0.44778E-04 23370   0.534E-01    0.901E-02
DAV:  78    -0.338439138013E+03   -0.19805E-03   -0.77655E-05 16250   0.177E-01    0.883E-02
DAV:  79    -0.338439007032E+03    0.13098E-03   -0.16556E-04 18500   0.299E-01    0.871E-02
DAV:  80    -0.338439494879E+03   -0.48785E-03   -0.69252E-04 27220   0.757E-01    0.115E-01
DAV:  81    -0.338439755036E+03   -0.26016E-03   -0.24122E-04 23080   0.216E-01    0.113E-01
DAV:  82    -0.338439829888E+03   -0.74852E-04   -0.20706E-04 18730   0.170E-01    0.123E-01
DAV:  83    -0.338440018984E+03   -0.18910E-03   -0.56238E-05 15960   0.205E-01    0.122E-01
DAV:  84    -0.338440285211E+03   -0.26623E-03   -0.21109E-04 19360   0.296E-01    0.120E-01
DAV:  85    -0.338440645573E+03   -0.36036E-03   -0.23644E-04 21910   0.410E-01    0.119E-01
DAV:  86    -0.338440908637E+03   -0.26306E-03   -0.17504E-04 19460   0.271E-01    0.115E-01
DAV:  87    -0.338440851288E+03    0.57349E-04   -0.86257E-05 16840   0.210E-01    0.108E-01
DAV:  88    -0.338441059826E+03   -0.20854E-03   -0.39299E-05 15320   0.274E-01    0.111E-01
DAV:  89    -0.338441263277E+03   -0.20345E-03   -0.14113E-04 19670   0.255E-01    0.107E-01
DAV:  90    -0.338441463454E+03   -0.20018E-03   -0.15528E-04 19990   0.237E-01    0.105E-01
DAV:  91    -0.338441652419E+03   -0.18897E-03   -0.15611E-04 18940   0.208E-01    0.107E-01
DAV:  92    -0.338441733407E+03   -0.80988E-04   -0.28618E-04 20700   0.118E-01    0.108E-01
DAV:  93    -0.338441878228E+03   -0.14482E-03   -0.78592E-05 16210   0.225E-01    0.107E-01
DAV:  94    -0.338442040846E+03   -0.16262E-03   -0.13868E-04 19710   0.222E-01    0.105E-01
DAV:  95    -0.338442234583E+03   -0.19374E-03   -0.11375E-04 19160   0.261E-01    0.103E-01
DAV:  96    -0.338442363908E+03   -0.12933E-03   -0.13481E-04 19480   0.166E-01    0.102E-01
DAV:  97    -0.338442422550E+03   -0.58642E-04   -0.94212E-05 16540   0.114E-01    0.950E-02
DAV:  98    -0.338442452048E+03   -0.29497E-04   -0.88013E-05 17370   0.781E-02    0.956E-02
DAV:  99    -0.338442457190E+03   -0.51421E-05   -0.26371E-05 15270   0.623E-02
   1 F= -.33844246E+03 E0= -.33844246E+03  d E =-.315452E-21  mag=     5.0000
```

Transport needs the bands' slopes within a few kT of each edge, which a uniform mesh smooths over where a valley is narrow. So the levels were found on a 6×6×6 mesh. No band bends sharply enough near an edge to need a finer spacing there. The mesh has 112 distinct k-points. 14 valence and 8 conduction levels come within 1.2 eV of the edges, and BoltzTraP2 fitted each by a Fourier series that reaches 85 Å in real space. The density, the levels and the fit took 5388 s on 60 CPUs (AMD EPYC).

These are the levels in eV that VASP returned at those k-points, beginning with the nearest to either edge. V1 is the highest valence level and C1 the lowest conduction level.

| k | V3 | V2 | V1 | C1 | C2 | C3 |
| --- | --- | --- | --- | --- | --- | --- |
| (0.5, 0.5, 0.5) | 1.9771 | 2.5404 | 2.6138 | 3.4938 | 3.5287 | 4.3676 |
| (0, 0, 0) | 2.0236 | 2.5184 | 2.7621 | 3.5349 | 3.5498 | 4.3725 |
| (0.333, 0.5, 0.5) | 1.9872 | 2.5425 | 2.6245 | 3.4942 | 3.5355 | 4.3548 |
| (0.167, 0.5, 0.5) | 2.0136 | 2.5434 | 2.6493 | 3.4951 | 3.5490 | 4.3100 |
| (0, 0.5, 0.5) | 2.0273 | 2.5429 | 2.6623 | 3.4956 | 3.5557 | 4.2803 |
| (0.333, −0.333, 0.5) | 1.9950 | 2.5405 | 2.6333 | 3.4977 | 3.5348 | 4.3305 |
| (0.5, 0.333, 0.5) | 1.9884 | 2.5423 | 2.6247 | 3.4979 | 3.5287 | 4.3647 |
| (0.167, −0.333, 0.5) | 2.0188 | 2.5443 | 2.6529 | 3.4980 | 3.5480 | 4.2957 |
| (0, 0.167, 0) | 2.0187 | 2.5195 | 2.7576 | 3.5335 | 3.5504 | 4.3370 |
| (0.333, 0.333, 0.5) | 1.9992 | 2.5524 | 2.6315 | 3.4986 | 3.5362 | 4.3847 |
| (0.167, 0, 0) | 2.0171 | 2.5197 | 2.7573 | 3.5360 | 3.5455 | 4.3922 |
| (0, 0.333, 0.5) | 2.0324 | 2.5494 | 2.6640 | 3.4987 | 3.5552 | 4.2915 |
| (0.167, 0.333, 0.5) | 2.0213 | 2.5548 | 2.6522 | 3.4989 | 3.5494 | 4.3429 |
| (0.5, 0.5, 0.333) | 1.9691 | 2.5330 | 2.6421 | 3.5020 | 3.5294 | 4.3674 |
| (0.333, 0.5, −0.333) | 1.9808 | 2.5361 | 2.6514 | 3.5022 | 3.5353 | 4.3549 |
| (0.333, 0.5, 0.333) | 1.9783 | 2.5360 | 2.6510 | 3.5024 | 3.5363 | 4.3551 |
| (0.167, 0.5, −0.333) | 2.0078 | 2.5394 | 2.6721 | 3.5031 | 3.5480 | 4.3106 |
| (0.167, 0.167, 0) | 2.0097 | 2.5252 | 2.7527 | 3.5348 | 3.5468 | 4.3836 |
| (0.167, 0.5, 0.333) | 2.0063 | 2.5394 | 2.6716 | 3.5033 | 3.5489 | 4.3108 |
| (0, 0.167, 0.5) | 2.0422 | 2.5571 | 2.6720 | 3.5034 | 3.5541 | 4.3364 |
| (0.167, −0.167, 0.5) | 2.0329 | 2.5510 | 2.6645 | 3.5034 | 3.5472 | 4.3370 |
| (0, 0.5, 0.333) | 2.0212 | 2.5401 | 2.6830 | 3.5037 | 3.5547 | 4.2812 |
| (0.167, −0.167, 0) | 2.0087 | 2.5144 | 2.7518 | 3.5338 | 3.5451 | 4.3360 |
| (0.167, 0.167, 0.5) | 2.0340 | 2.5614 | 2.6637 | 3.5043 | 3.5487 | 4.3825 |
| (0.333, −0.167, 0.5) | 2.0173 | 2.5443 | 2.6528 | 3.5043 | 3.5347 | 4.3654 |
| (0, 0, 0.5) | 2.0464 | 2.5588 | 2.6782 | 3.5052 | 3.5537 | 4.3725 |
| (0.333, 0.167, 0.5) | 2.0196 | 2.5548 | 2.6521 | 3.5052 | 3.5359 | 4.4134 |
| (0.5, 0.167, 0.5) | 2.0126 | 2.5433 | 2.6492 | 3.5052 | 3.5287 | 4.3950 |
| (0.333, −0.333, −0.333) | 1.9876 | 2.5340 | 2.6582 | 3.5053 | 3.5344 | 4.3293 |
| (0.167, −0.333, −0.333) | 2.0124 | 2.5381 | 2.6757 | 3.5055 | 3.5469 | 4.2955 |
| (0.167, 0, 0.5) | 2.0398 | 2.5573 | 2.6719 | 3.5059 | 3.5475 | 4.3931 |
| (0.333, −0.333, 0.333) | 1.9872 | 2.5343 | 2.6590 | 3.5059 | 3.5355 | 4.3309 |
| (0.5, 0.333, 0.333) | 1.9795 | 2.5359 | 2.6506 | 3.5059 | 3.5294 | 4.3631 |
| (0, 0.333, 0) | 2.0087 | 2.5204 | 2.7498 | 3.5297 | 3.5515 | 4.2936 |
| (0.167, −0.333, 0.333) | 2.0119 | 2.5390 | 2.6760 | 3.5062 | 3.5479 | 4.2964 |
| (0.5, 0.333, −0.333) | 1.9816 | 2.5362 | 2.6519 | 3.5062 | 3.5295 | 4.3655 |
| (0, 0.333, 0.333) | 2.0260 | 2.5437 | 2.6852 | 3.5063 | 3.5542 | 4.2917 |
| (0.333, 0.333, 0.333) | 1.9901 | 2.5448 | 2.6573 | 3.5065 | 3.5369 | 4.3843 |
| (0.167, 0.333, 0.333) | 2.0138 | 2.5481 | 2.6751 | 3.5067 | 3.5494 | 4.3434 |
| (0.333, 0.333, −0.333) | 1.9934 | 2.5458 | 2.6590 | 3.5067 | 3.5361 | 4.3860 |
| (0, 0.333, −0.333) | 2.0265 | 2.5451 | 2.6861 | 3.5068 | 3.5543 | 4.2924 |
| (0.167, 0.333, −0.333) | 2.0159 | 2.5495 | 2.6766 | 3.5069 | 3.5484 | 4.3441 |
| (0.333, 0, 0) | 2.0069 | 2.5211 | 2.7490 | 3.5369 | 3.5380 | 4.4168 |
| (0.333, 0, 0.5) | 2.0287 | 2.5496 | 2.6638 | 3.5073 | 3.5352 | 4.4203 |
| (0.5, 0, 0.5) | 2.0242 | 2.5430 | 2.6621 | 3.5081 | 3.5287 | 4.4265 |
| (0, 0.5, 0) | 2.0043 | 2.5201 | 2.7466 | 3.5273 | 3.5521 | 4.2838 |
| (0.5, 0, 0) | 2.0032 | 2.5210 | 2.7457 | 3.5324 | 3.5391 | 4.4215 |
| (0.167, −0.167, −0.333) | 2.0269 | 2.5432 | 2.6869 | 3.5106 | 3.5462 | 4.3366 |
| (0, 0.167, 0.333) | 2.0359 | 2.5484 | 2.6938 | 3.5107 | 3.5531 | 4.3362 |
| (0, 0.167, −0.333) | 2.0363 | 2.5497 | 2.6950 | 3.5113 | 3.5532 | 4.3370 |
| (0.167, −0.167, 0.333) | 2.0262 | 2.5436 | 2.6874 | 3.5114 | 3.5472 | 4.3372 |
| (0.333, −0.167, −0.333) | 2.0111 | 2.5388 | 2.6752 | 3.5118 | 3.5344 | 4.3642 |
| (0.167, 0.167, 0.333) | 2.0268 | 2.5528 | 2.6863 | 3.5119 | 3.5487 | 4.3823 |
| (0.167, 0.167, −0.333) | 2.0285 | 2.5542 | 2.6881 | 3.5123 | 3.5479 | 4.3834 |
| (0.167, 0.333, 0) | 1.9965 | 2.5241 | 2.7436 | 3.5303 | 3.5475 | 4.3460 |
| (0.333, −0.167, 0.333) | 2.0104 | 2.5386 | 2.6761 | 3.5124 | 3.5355 | 4.3654 |
| (0, 0, 0.333) | 2.0404 | 2.5498 | 2.7002 | 3.5125 | 3.5526 | 4.3724 |
| (0.5, 0.167, 0.333) | 2.0058 | 2.5395 | 2.6709 | 3.5128 | 3.5296 | 4.3931 |
| (0.333, 0.167, 0) | 1.9947 | 2.5246 | 2.7431 | 3.5362 | 3.5377 | 4.4119 |
| (0.333, 0.167, 0.333) | 2.0123 | 2.5484 | 2.6748 | 3.5129 | 3.5369 | 4.4125 |
| (0.333, 0.167, −0.333) | 2.0139 | 2.5495 | 2.6765 | 3.5131 | 3.5359 | 4.4141 |
| (0.167, −0.333, 0) | 1.9935 | 2.5131 | 2.7428 | 3.5292 | 3.5459 | 4.2962 |
| (0.5, 0.167, −0.333) | 2.0063 | 2.5397 | 2.6723 | 3.5132 | 3.5298 | 4.3953 |
| (0.167, 0, 0.333) | 2.0331 | 2.5489 | 2.6938 | 3.5134 | 3.5475 | 4.3927 |
| (0.167, 0, −0.333) | 2.0344 | 2.5497 | 2.6946 | 3.5134 | 3.5466 | 4.3933 |
| (0.333, −0.167, 0) | 1.9927 | 2.5135 | 2.7423 | 3.5353 | 3.5360 | 4.3622 |
| (0, 0, 0.167) | 2.0289 | 2.5296 | 2.7421 | 3.5275 | 3.5507 | 4.3725 |
| (0.333, 0, −0.333) | 2.0233 | 2.5452 | 2.6856 | 3.5150 | 3.5352 | 4.4199 |
| (0.333, 0, 0.333) | 2.0223 | 2.5443 | 2.6850 | 3.5151 | 3.5361 | 4.4195 |
| (0.5, 0, 0.333) | 2.0184 | 2.5404 | 2.6825 | 3.5158 | 3.5297 | 4.4256 |
| (0.167, 0.5, 0) | 1.9893 | 2.5172 | 2.7394 | 3.5270 | 3.5471 | 4.3126 |
| (0.5, 0.167, 0) | 1.9882 | 2.5179 | 2.7387 | 3.5322 | 3.5365 | 4.3909 |
| (0.5, 0.5, 0.167) | 1.9547 | 2.5162 | 2.6948 | 3.5180 | 3.5308 | 4.3665 |
| (0, 0.167, −0.167) | 2.0245 | 2.5308 | 2.7378 | 3.5263 | 3.5513 | 4.3373 |
| (0.333, 0.5, −0.167) | 1.9673 | 2.5200 | 2.7020 | 3.5182 | 3.5359 | 4.3549 |
| (0.333, 0.5, 0.167) | 1.9641 | 2.5198 | 2.7016 | 3.5184 | 3.5368 | 4.3552 |
| (0.167, 0, −0.167) | 2.0231 | 2.5308 | 2.7373 | 3.5284 | 3.5456 | 4.3928 |
| (0.167, 0.5, −0.167) | 1.9957 | 2.5260 | 2.7175 | 3.5190 | 3.5470 | 4.3119 |
| (0.167, 0.5, 0.167) | 1.9940 | 2.5259 | 2.7170 | 3.5192 | 3.5479 | 4.3122 |
| (0, 0.167, 0.167) | 2.0240 | 2.5296 | 2.7365 | 3.5257 | 3.5513 | 4.3366 |
| (0.167, 0, 0.167) | 2.0216 | 2.5300 | 2.7364 | 3.5285 | 3.5465 | 4.3923 |
| (0, 0.5, 0.167) | 2.0096 | 2.5282 | 2.7256 | 3.5196 | 3.5529 | 4.2830 |
| (0.167, −0.333, −0.167) | 1.9997 | 2.5223 | 2.7208 | 3.5211 | 3.5459 | 4.2957 |
| (0.333, −0.333, −0.167) | 1.9728 | 2.5177 | 2.7071 | 3.5211 | 3.5352 | 4.3283 |
| (0, 0.333, 0.167) | 2.0140 | 2.5290 | 2.7283 | 3.5217 | 3.5524 | 4.2928 |
| (0.5, 0.333, 0.167) | 1.9634 | 2.5199 | 2.7011 | 3.5217 | 3.5309 | 4.3618 |
| (0.167, −0.333, 0.167) | 1.9991 | 2.5231 | 2.7212 | 3.5218 | 3.5468 | 4.2967 |
| (0.333, −0.333, 0.167) | 1.9728 | 2.5179 | 2.7078 | 3.5218 | 3.5361 | 4.3301 |
| (0.5, 0.333, −0.167) | 1.9670 | 2.5202 | 2.7023 | 3.5221 | 3.5311 | 4.3643 |
| (0, 0.333, −0.167) | 2.0147 | 2.5301 | 2.7293 | 3.5222 | 3.5524 | 4.2935 |
| (0.333, 0.333, 0.167) | 1.9750 | 2.5282 | 2.7070 | 3.5223 | 3.5376 | 4.3845 |
| (0.167, 0.333, 0.167) | 2.0012 | 2.5328 | 2.7209 | 3.5224 | 3.5485 | 4.3449 |
| (0.167, 0.333, −0.167) | 2.0036 | 2.5339 | 2.7225 | 3.5226 | 3.5475 | 4.3456 |
| (0.333, 0.333, −0.167) | 1.9797 | 2.5292 | 2.7087 | 3.5226 | 3.5368 | 4.3863 |
| (0.167, 0.167, −0.167) | 2.0164 | 2.5361 | 2.7326 | 3.5274 | 3.5468 | 4.3839 |
| (0.333, 0.333, 0) | 1.9704 | 2.5194 | 2.7314 | 3.5304 | 3.5377 | 4.3855 |
| (0.167, −0.167, 0.167) | 2.0139 | 2.5251 | 2.7311 | 3.5266 | 3.5460 | 4.3367 |
| (0.167, 0.167, 0.167) | 2.0146 | 2.5347 | 2.7307 | 3.5270 | 3.5478 | 4.3829 |
| (0.333, −0.333, 0) | 1.9657 | 2.5082 | 2.7307 | 3.5293 | 3.5359 | 4.3285 |
| (0.167, −0.167, −0.167) | 2.0148 | 2.5248 | 2.7306 | 3.5258 | 3.5451 | 4.3360 |
| (0.5, 0.5, 0) | 1.9498 | 2.5065 | 2.7196 | 3.5260 | 3.5316 | 4.3657 |
| (0.333, 0.5, 0) | 1.9601 | 2.5106 | 2.7257 | 3.5262 | 3.5368 | 4.3548 |
| (0.333, −0.167, −0.167) | 1.9986 | 2.5232 | 2.7202 | 3.5273 | 3.5351 | 4.3625 |
| (0.333, 0, −0.167) | 2.0123 | 2.5305 | 2.7284 | 3.5303 | 3.5359 | 4.4181 |
| (0.333, −0.167, 0.167) | 1.9981 | 2.5230 | 2.7210 | 3.5279 | 3.5362 | 4.3639 |
| (0.333, 0, 0.167) | 2.0114 | 2.5298 | 2.7279 | 3.5304 | 3.5369 | 4.4178 |
| (0.333, 0.167, 0.167) | 1.9998 | 2.5332 | 2.7204 | 3.5284 | 3.5377 | 4.4117 |
| (0.5, 0.167, 0.167) | 1.9934 | 2.5264 | 2.7161 | 3.5285 | 3.5313 | 4.3911 |
| (0.333, 0.167, −0.167) | 2.0016 | 2.5342 | 2.7222 | 3.5286 | 3.5368 | 4.4135 |
| (0.5, 0.167, −0.167) | 1.9943 | 2.5266 | 2.7174 | 3.5289 | 3.5315 | 4.3933 |
| (0.5, 0.333, 0) | 1.9578 | 2.5108 | 2.7255 | 3.5299 | 3.5317 | 4.3620 |
| (0.5, 0, 0.167) | 2.0078 | 2.5290 | 2.7248 | 3.5314 | 3.5317 | 4.4232 |

BoltzTraP2 returned 2.7621 eV for the valence band's top and 3.4938 eV for the conduction band's bottom. Their difference is a gap of 0.732 eV, against 0.231 eV in the run that relaxed the cell, which had rVV10 and other settings, and no Hubbard term. The gap is left as it is, with no hybrid's correction.

A series can swing between its points, so 40 further k-points beside the edges were calculated and kept out of the fit:

| k | V1 calculated | V1 fitted | C1 calculated | C1 fitted |
| --- | --- | --- | --- | --- |
| (0.012, −0.005, 0.007) | 2.7620 | 2.7620 | 3.5349 | 3.5349 |
| (0.009, 0.026, −0.019) | 2.7617 | 2.7617 | 3.5349 | 3.5348 |
| (−0.032, 0.016, 0.047) | 2.7601 | 2.7601 | 3.5343 | 3.5343 |
| (−0.059, 0.068, −0.038) | 2.7594 | 2.7594 | 3.5344 | 3.5344 |
| (0.012, 0.162, 0.007) | 2.7577 | 2.7578 | 3.5336 | 3.5336 |
| (0.009, 0.193, −0.019) | 2.7561 | 2.7562 | 3.5330 | 3.5330 |
| (−0.032, 0.183, 0.047) | 2.7545 | 2.7545 | 3.5324 | 3.5323 |
| (−0.059, 0.235, −0.038) | 2.7522 | 2.7522 | 3.5316 | 3.5316 |
| (0.012, 0.495, −0.493) | 2.6623 | 2.6623 | 3.4956 | 3.4956 |
| (0.009, −0.474, 0.481) | 2.6626 | 2.6626 | 3.4958 | 3.4958 |
| (−0.032, −0.484, −0.453) | 2.6635 | 2.6635 | 3.4963 | 3.4963 |
| (−0.059, −0.432, 0.462) | 2.6620 | 2.6619 | 3.4967 | 3.4967 |
| (0.178, −0.005, 0.007) | 2.7565 | 2.7566 | 3.5361 | 3.5361 |
| (0.175, 0.026, −0.019) | 2.7566 | 2.7566 | 3.5361 | 3.5360 |
| (0.135, 0.016, 0.047) | 2.7569 | 2.7569 | 3.5351 | 3.5350 |
| (0.108, 0.068, −0.038) | 2.7583 | 2.7583 | 3.5349 | 3.5349 |
| (0.178, 0.162, 0.007) | 2.7522 | 2.7522 | 3.5350 | 3.5350 |
| (0.175, 0.193, −0.019) | 2.7506 | 2.7506 | 3.5342 | 3.5343 |
| (0.135, 0.183, 0.047) | 2.7514 | 2.7514 | 3.5334 | 3.5334 |
| (0.108, 0.235, −0.038) | 2.7510 | 2.7511 | 3.5323 | 3.5324 |
| (0.178, 0.495, −0.493) | 2.6476 | 2.6476 | 3.4950 | 3.4951 |
| (0.175, −0.474, 0.481) | 2.6484 | 2.6485 | 3.4952 | 3.4952 |
| (0.135, −0.484, −0.453) | 2.6554 | 2.6555 | 3.4959 | 3.4959 |
| (0.108, −0.432, 0.462) | 2.6580 | 2.6581 | 3.4963 | 3.4964 |
| (0.178, −0.338, −0.493) | 2.6513 | 2.6513 | 3.4978 | 3.4978 |
| (0.175, −0.307, 0.481) | 2.6536 | 2.6537 | 3.4990 | 3.4990 |
| (0.135, −0.317, −0.453) | 2.6590 | 2.6591 | 3.4992 | 3.4992 |
| (0.108, −0.265, 0.462) | 2.6636 | 2.6636 | 3.5009 | 3.5010 |
| (0.178, −0.171, 0.007) | 2.7508 | 2.7508 | 3.5337 | 3.5338 |
| (0.175, −0.141, −0.019) | 2.7524 | 2.7524 | 3.5342 | 3.5343 |
| (0.135, −0.15, 0.047) | 2.7526 | 2.7527 | 3.5333 | 3.5334 |
| (0.108, −0.099, −0.038) | 2.7566 | 2.7567 | 3.5341 | 3.5341 |
| (0.345, 0.495, −0.493) | 2.6232 | 2.6231 | 3.4942 | 3.4942 |
| (0.342, −0.474, 0.481) | 2.6242 | 2.6242 | 3.4943 | 3.4943 |
| (0.301, −0.484, −0.453) | 2.6313 | 2.6312 | 3.4950 | 3.4950 |
| (0.274, −0.432, 0.462) | 2.6356 | 2.6355 | 3.4955 | 3.4955 |
| (−0.488, 0.495, −0.493) | 2.6139 | 2.6139 | 3.4938 | 3.4938 |
| (−0.491, −0.474, 0.481) | 2.6145 | 2.6145 | 3.4941 | 3.4940 |
| (0.468, −0.484, −0.453) | 2.6168 | 2.6169 | 3.4945 | 3.4946 |
| (0.441, −0.432, 0.462) | 2.6188 | 2.6189 | 3.4950 | 3.4950 |

Over all the bands, weighted by how near each level is to its edge, the root mean square miss is 0.1 meV. The series doesn't overshoot the calculated edges.

### Valleys and band edges

A valley is a minimum of a band's distance from the gap. Minima with a barrier of under 15 meV between them count as one valley, which is placed at a point of symmetry if it holds one, and its depth is that of its lowest point. These lie within 0.3 eV of their edge. Copies are those that symmetry makes, less any that are joined in that way, and more copies or bands hold more carriers at the same energy. Each band here holds one electron to a cell, since the two spins are counted apart.

| Carriers | k | Depth (eV) | Copies | Bands |
| --- | --- | --- | --- | --- |
| holes | (0, 0, 0) | 0.000 | 1 | 1 |
| holes | (0, 0, 0.5) | 0.201 | 1 | 1 |
| electrons | (0.5, 0.5, 0.5) | 0.000 | 1 | 1 |
| electrons | (0.5, 0, 0.5) | 0.035 | 1 | 1 |

The highest valence band is 0.15 eV wide among the calculated points, and the lowest conduction band 0.05 eV.

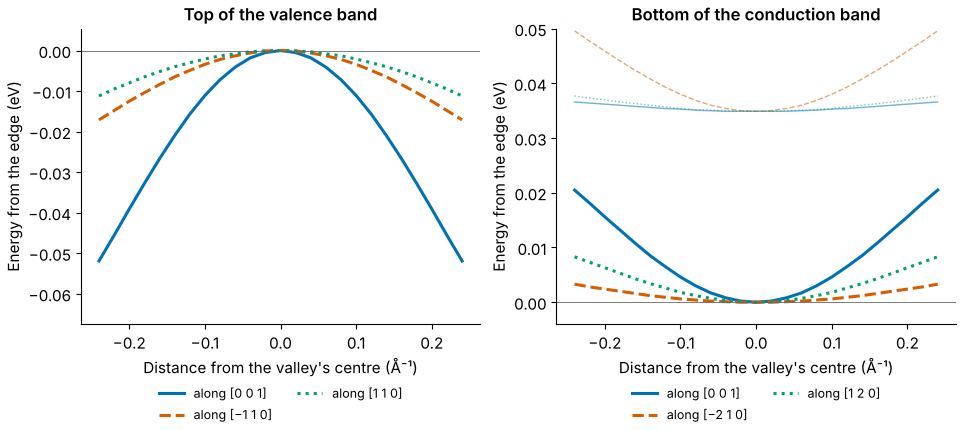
The interpolated bands of Co3Mo5F26 (S52) near each edge, in r²SCAN+U, along the three principal axes of that side's conductivity. Thick lines are the band at the edge, and thin ones any of the next three that come into view. The two panels have their own scales.

The band at the holes' edge, in eV from that edge, through k = (0, 0, 0):

| Distance (Å⁻¹) | Along [0 0 1] | Along [−1 1 0] | Along [1 1 0] |
| --- | --- | --- | --- |
| −0.24 | −0.0519 | −0.0171 | −0.0112 |
| −0.22 | −0.0456 | −0.0148 | −0.0095 |
| −0.20 | −0.0391 | −0.0125 | −0.0080 |
| −0.18 | −0.0328 | −0.0104 | −0.0065 |
| −0.16 | −0.0267 | −0.0084 | −0.0052 |
| −0.14 | −0.0210 | −0.0065 | −0.0040 |
| −0.12 | −0.0157 | −0.0049 | −0.0030 |
| −0.10 | −0.0111 | −0.0034 | −0.0021 |
| −0.08 | −0.0072 | −0.0022 | −0.0013 |
| −0.06 | −0.0041 | −0.0013 | −0.0008 |
| −0.04 | −0.0018 | −0.0006 | −0.0003 |
| −0.02 | −0.0005 | −0.0001 | −0.0001 |
| 0.00 | 0.0000 | 0.0000 | 0.0000 |
| 0.02 | −0.0005 | −0.0001 | −0.0001 |
| 0.04 | −0.0018 | −0.0006 | −0.0003 |
| 0.06 | −0.0041 | −0.0013 | −0.0008 |
| 0.08 | −0.0072 | −0.0022 | −0.0013 |
| 0.10 | −0.0111 | −0.0034 | −0.0021 |
| 0.12 | −0.0157 | −0.0049 | −0.0030 |
| 0.14 | −0.0210 | −0.0065 | −0.0040 |
| 0.16 | −0.0267 | −0.0084 | −0.0052 |
| 0.18 | −0.0328 | −0.0104 | −0.0065 |
| 0.20 | −0.0391 | −0.0125 | −0.0080 |
| 0.22 | −0.0456 | −0.0148 | −0.0095 |
| 0.24 | −0.0519 | −0.0171 | −0.0112 |

Its rise is its mean move away from the gap at ±0.04 Å⁻¹, and a parabola has m/mₑ = 3.81 eV Å² × k² over that rise. These masses are the fitted series' at this one point, and the next section's average over all the warm carriers.

| Along | Rise (meV) | Mass (mₑ) |
| --- | --- | --- |
| [0 0 1] | 1.80 | 3.4 |
| [−1 1 0] | 0.60 | 10 |
| [1 1 0] | 0.30 | 20 |

The band at the electrons' edge, in eV from that edge, through k = (0.5, 0.5, 0.5):

| Distance (Å⁻¹) | Along [0 0 1] | Along [−2 1 0] | Along [1 2 0] |
| --- | --- | --- | --- |
| −0.24 | 0.0205 | 0.0033 | 0.0083 |
| −0.22 | 0.0181 | 0.0028 | 0.0073 |
| −0.20 | 0.0156 | 0.0024 | 0.0063 |
| −0.18 | 0.0132 | 0.0020 | 0.0053 |
| −0.16 | 0.0108 | 0.0016 | 0.0043 |
| −0.14 | 0.0085 | 0.0012 | 0.0034 |
| −0.12 | 0.0065 | 0.0009 | 0.0026 |
| −0.10 | 0.0046 | 0.0006 | 0.0018 |
| −0.08 | 0.0030 | 0.0004 | 0.0012 |
| −0.06 | 0.0017 | 0.0002 | 0.0007 |
| −0.04 | 0.0008 | 0.0001 | 0.0003 |
| −0.02 | 0.0002 | 0.0000 | 0.0001 |
| 0.00 | 0.0000 | 0.0000 | 0.0000 |
| 0.02 | 0.0002 | 0.0000 | 0.0001 |
| 0.04 | 0.0008 | 0.0001 | 0.0003 |
| 0.06 | 0.0017 | 0.0002 | 0.0007 |
| 0.08 | 0.0030 | 0.0004 | 0.0012 |
| 0.10 | 0.0046 | 0.0006 | 0.0018 |
| 0.12 | 0.0065 | 0.0009 | 0.0026 |
| 0.14 | 0.0085 | 0.0012 | 0.0034 |
| 0.16 | 0.0108 | 0.0016 | 0.0043 |
| 0.18 | 0.0132 | 0.0020 | 0.0053 |
| 0.20 | 0.0156 | 0.0024 | 0.0063 |
| 0.22 | 0.0181 | 0.0028 | 0.0073 |
| 0.24 | 0.0205 | 0.0033 | 0.0083 |

Its rises and masses are found in the same way.

| Along | Rise (meV) | Mass (mₑ) |
| --- | --- | --- |
| [0 0 1] | 0.80 | 7.6 |
| [−2 1 0] | 0.10 | flat |
| [1 2 0] | 0.30 | 20 |

### Effective masses

The mass that counts for conduction averages over every valley and band that the carriers occupy. With one time τ between collisions, σ = ne²τ/m, so the calculated σ/τ and n give the tensor 1/m without any knowledge of τ.

For holes at 300 K, BoltzTraP2 returned these densities and conductivities, with σ/τ in 10¹⁶ S/(m s):

| Fermi level into the band (eV) | Holes per cm³ | xx | xy | xz | yy | yz | zz |
| --- | --- | --- | --- | --- | --- | --- | --- |
| −0.270 | 1.18×10¹⁶ | 0.0005 | 0.0000 | 0.0001 | 0.0007 | 0.0000 | 0.0072 |
| −0.250 | 2.56×10¹⁶ | 0.0011 | 0.0000 | 0.0001 | 0.0016 | 0.0000 | 0.0157 |
| −0.230 | 5.56×10¹⁶ | 0.0023 | −0.0001 | 0.0002 | 0.0034 | 0.0000 | 0.0339 |
| −0.210 | 1.21×10¹⁷ | 0.0050 | −0.0002 | 0.0005 | 0.0073 | 0.0001 | 0.0736 |
| −0.190 | 2.61×10¹⁷ | 0.0108 | −0.0005 | 0.0011 | 0.0158 | 0.0002 | 0.1594 |
| −0.170 | 5.66×10¹⁷ | 0.0234 | −0.0011 | 0.0024 | 0.0342 | 0.0004 | 0.3454 |
| −0.150 | 1.23×10¹⁸ | 0.0507 | −0.0024 | 0.0052 | 0.0741 | 0.0008 | 0.7482 |
| −0.130 | 2.65×10¹⁸ | 0.1096 | −0.0051 | 0.0113 | 0.1602 | 0.0016 | 1.6189 |
| −0.110 | 5.74×10¹⁸ | 0.2365 | −0.0110 | 0.0244 | 0.3456 | 0.0035 | 3.4958 |
| −0.090 | 1.24×10¹⁹ | 0.5073 | −0.0236 | 0.0523 | 0.7413 | 0.0075 | 7.5159 |
| −0.070 | 2.64×10¹⁹ | 1.0756 | −0.0497 | 0.1104 | 1.5712 | 0.0157 | 16.0096 |
| −0.050 | 5.56×10¹⁹ | 2.2265 | −0.1017 | 0.2268 | 3.2501 | 0.0317 | 33.4544 |

Between those rows, the 1.0×10¹⁷ holes per cm³ of a net doping of 10¹⁷ have this σ/τ, in the same unit:

```
    0.004137    -0.000193     0.000427
   -0.000193     0.006047     0.000062
    0.000427     0.000062     0.061042
```

Dividing by ne²/mₑ = 0.2818, also in that unit, gives 1/m in 1/mₑ:

```
    0.01468    -0.00068     0.00152
   -0.00068     0.02146     0.00022
    0.00152     0.00022     0.21662
```

Its principal masses are 4.6 along [0 0 1], over 30 along [−1 1 0] and over 30 along [1 1 0]. The conductivity mass of grains side by side is their harmonic mean, 11.9 mₑ. The Fermi level lies 0.215 eV from the edge, inside the gap, where one parabolic band of free electrons would hold 6.18×10¹⁵ per cm³. The density-of-states mass is therefore (1.00×10¹⁷/6.18×10¹⁵)^(2/3) = 6.40 mₑ.

With four different tenths of the k-points left out of the fit, though never the two at the edges, the conductivity mass is 11.87, 11.87, 11.87 and 11.87. Its largest change, 0.0040 mₑ, is taken as the error from the sampling.

For electrons at 300 K, BoltzTraP2 returned these densities and conductivities, with σ/τ in 10¹⁶ S/(m s):

| Fermi level into the band (eV) | Electrons per cm³ | xx | xy | xz | yy | yz | zz |
| --- | --- | --- | --- | --- | --- | --- | --- |
| −0.302 | 1.23×10¹⁶ | 0.0001 | 0.0000 | 0.0000 | 0.0002 | 0.0000 | 0.0009 |
| −0.282 | 2.66×10¹⁶ | 0.0003 | 0.0000 | 0.0000 | 0.0004 | 0.0000 | 0.0019 |
| −0.262 | 5.76×10¹⁶ | 0.0006 | −0.0001 | 0.0000 | 0.0008 | 0.0000 | 0.0042 |
| −0.242 | 1.25×10¹⁷ | 0.0013 | −0.0002 | 0.0000 | 0.0018 | 0.0000 | 0.0090 |
| −0.222 | 2.71×10¹⁷ | 0.0028 | −0.0005 | 0.0001 | 0.0039 | −0.0001 | 0.0196 |
| −0.202 | 5.86×10¹⁷ | 0.0060 | −0.0010 | 0.0002 | 0.0084 | −0.0001 | 0.0424 |
| −0.182 | 1.27×10¹⁸ | 0.0130 | −0.0022 | 0.0004 | 0.0181 | −0.0003 | 0.0919 |
| −0.162 | 2.75×10¹⁸ | 0.0281 | −0.0048 | 0.0008 | 0.0392 | −0.0007 | 0.1990 |
| −0.142 | 5.96×10¹⁸ | 0.0608 | −0.0104 | 0.0018 | 0.0848 | −0.0015 | 0.4304 |
| −0.122 | 1.29×10¹⁹ | 0.1313 | −0.0228 | 0.0038 | 0.1833 | −0.0032 | 0.9285 |
| −0.102 | 2.78×10¹⁹ | 0.2826 | −0.0503 | 0.0082 | 0.3945 | −0.0069 | 1.9920 |
| −0.082 | 5.97×10¹⁹ | 0.6032 | −0.1133 | 0.0177 | 0.8424 | −0.0146 | 4.2238 |

Between those rows, the 1.0×10¹⁷ electrons per cm³ of a net doping of 10¹⁷ have this σ/τ, in the same unit:

```
    0.001020    -0.000173     0.000030
   -0.000173     0.001424    -0.000025
    0.000030    -0.000025     0.007235
```

Dividing by ne²/mₑ = 0.2818, also in that unit, gives 1/m in 1/mₑ:

```
    0.00362    -0.00061     0.00011
   -0.00061     0.00505    -0.00009
    0.00011    -0.00009     0.02567
```

Its principal masses are over 30 along [0 0 1], over 30 along [−2 1 0] and over 30 along [1 2 0]. The conductivity mass of grains side by side is their harmonic mean, 87.3 mₑ, which says only that the band is flat and its carriers are localised. The Fermi level lies 0.247 eV from the edge, inside the gap, where one parabolic band of free electrons would hold 1.75×10¹⁵ per cm³. The density-of-states mass is therefore (1.00×10¹⁷/1.75×10¹⁵)^(2/3) = 14.8 mₑ.

With four different tenths of the k-points left out of the fit, though never the two at the edges, the conductivity mass is 87.39, 87.38, 87.35 and 87.37. Its largest change, 0.049 mₑ, is taken as the error from the sampling. BoltzTraP2's four fits and sums, for both carriers, took 17 s on 4 CPUs (Intel Xeon @ 2.80GHz).

Hotter carriers reach further from the edge, where a band is no longer a parabola and other valleys begin:

| Carriers | T (K) | Lightest | Middle | Heaviest | Conductivity mass | Density-of-states mass |
| --- | --- | --- | --- | --- | --- | --- |
| holes | 300 | 4.62 | over 30 | over 30 | 11.9 | 6.40 |
| holes | 600 | 7.55 | over 30 | over 30 | 19.5 | 5.24 |
| holes | 900 | 11.4 | over 30 | over 30 | 29.4 | 4.47 |
| electrons | 300 | over 30 | over 30 | over 30 | over 30 | 14.8 |
| electrons | 600 | over 30 | over 30 | over 30 | over 30 | 10.6 |
| electrons | 900 | over 30 | over 30 | over 30 | over 30 | 8.06 |

### The undoped crystal

A band holds carriers as N = 2(m kT/2πħ²)^(3/2) levels at its edge would, with m the density-of-states mass above. Heat then excites nᵢ = √(N_c N_v) exp(−E_g/2kT) of each kind. The gap is 0.732 eV, as these bands have it, and is kept at its value for atoms at rest.

| T (K) | N_c (per cm³) | N_v (per cm³) | E_g/2kT | nᵢ (per cm³) | Fermi level above the valence top (eV) |
| --- | --- | --- | --- | --- | --- |
| 300 | 1.44×10²¹ | 4.06×10²⁰ | 14.15 | 5.45×10¹⁴ | 0.350 |
| 600 | 2.45×10²¹ | 8.50×10²⁰ | 7.08 | 1.22×10¹⁸ | 0.339 |
| 900 | 2.99×10²¹ | 1.23×10²¹ | 4.72 | 1.71×10¹⁹ | 0.331 |

### Limits

A mass's error bar is its largest change when a tenth of the k-points is left out of the fit. That covers the sampling alone, and not the functional or the model. Spin–orbit coupling is left out of S52, though heavy elements make up much of a band edge in the run that relaxed the cell, so that side's mass is uncertain. Any open shell's filling is the one in which the run settled, and wasn't compared with others. No Boltzmann mobility is given. Moments that heat has disordered would scatter the carriers and change their bands, which this calculation leaves out. Whether the crystal can be doped is a question for its defects.

## Thermoelectric transport in Co3Mo5F26 (S52)

The bands are VASP's, in r²SCAN, with a Hubbard U where the polymorph has one.

The values are those of state S52, which stands for the polymorph. The bands, and any rates of scattering, are those of the calculation of the carriers.

### From the bands alone

The Seebeck coefficient S is the mean entropy that a carrier takes with it, over its charge. It depends on how the time between collisions changes with energy, and not on its size, so with few carriers, all of one kind, the bands nearly settle it. Rigid bands are filled to each doping. Two simple models show how much it hangs on the scattering: one time for all carriers, and a rate in proportion to the density of states, as sound waves give. σ/τ is the conductivity for each second of that one time. A mean S is tr(σS)/tr σ, in which each direction counts by its conductivity, so off-diagonal terms can put it outside the three entries shown. The second model's rate can turn the sign of S, which is that model's doing and no prediction. Where heat excites about as many carriers as the doping gives, electrons and holes cancel in S, which then hangs on the gap and on the ratio of their times.

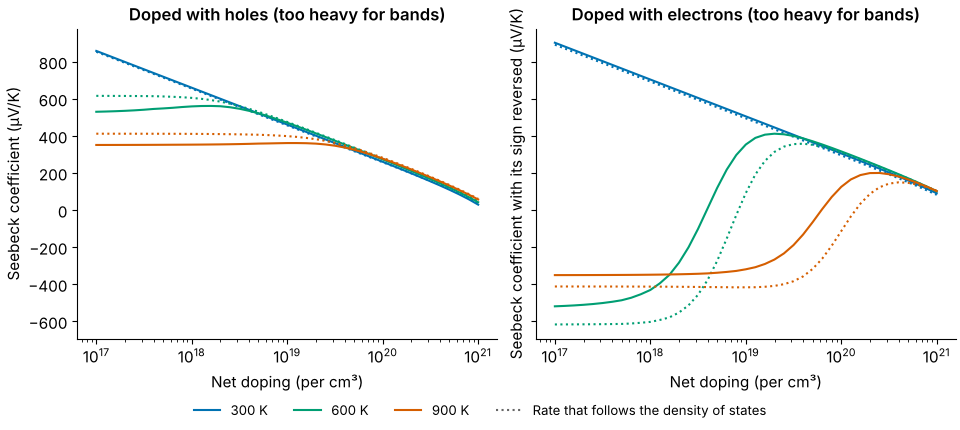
The Seebeck coefficient of Co3Mo5F26 (S52) from its bands alone, for grains side by side. Solid lines give every carrier the same time between collisions, and dotted ones a rate of scattering in proportion to the density of states. Where the carriers are too heavy for bands, the values are only formal.

With holes, which are too heavy for band transport, so that these are formal values, BoltzTraP2's sums give the following, with S in μV/K:

| T (K) | Net doping per cm³ | Fermi level into the band (eV) | S xx | S yy | S zz | Mean S | Mean S in the second model | σ/τ (S/(m s)) |
| --- | --- | --- | --- | --- | --- | --- | --- | --- |
| 300 | 10¹⁷ | −0.215 | +844 | +843 | +861 | +858 | +853 | 2.37×10¹⁴ |
| 300 | 3×10¹⁷ | −0.186 | +749 | +748 | +766 | +763 | +759 | 7.12×10¹⁴ |
| 300 | 10¹⁸ | −0.155 | +646 | +645 | +662 | +660 | +655 | 2.37×10¹⁵ |
| 300 | 3×10¹⁸ | −0.127 | +551 | +550 | +567 | +565 | +560 | 7.12×10¹⁵ |
| 300 | 10¹⁹ | −0.096 | +447 | +446 | +464 | +461 | +457 | 2.37×10¹⁶ |
| 300 | 3×10¹⁹ | −0.067 | +352 | +351 | +368 | +366 | +362 | 7.06×10¹⁶ |
| 300 | 10²⁰ | −0.034 | +248 | +247 | +262 | +260 | +258 | 2.30×10¹⁷ |
| 300 | 3×10²⁰ | 0.000 | +152 | +152 | +161 | +160 | +162 | 6.44×10¹⁷ |
| 300 | 10²¹ | +0.054 | +46 | +47 | +27 | +29 | +38 | 1.51×10¹⁸ |
| 600 | 10¹⁷ | −0.336 | +406 | +414 | +553 | +530 | +616 | 2.01×10¹⁵ |
| 600 | 3×10¹⁷ | −0.332 | +431 | +437 | +560 | +540 | +615 | 2.16×10¹⁵ |
| 600 | 10¹⁸ | −0.318 | +489 | +494 | +571 | +559 | +605 | 2.75×10¹⁵ |
| 600 | 3×10¹⁸ | −0.285 | +529 | +530 | +552 | +548 | +564 | 5.02×10¹⁵ |
| 600 | 10¹⁹ | −0.229 | +472 | +472 | +471 | +471 | +475 | 1.46×10¹⁶ |
| 600 | 3×10¹⁹ | −0.172 | +382 | +382 | +378 | +379 | +382 | 4.29×10¹⁶ |
| 600 | 10²⁰ | −0.108 | +278 | +278 | +272 | +273 | +276 | 1.39×10¹⁷ |
| 600 | 3×10²⁰ | −0.045 | +179 | +179 | +171 | +172 | +176 | 3.85×10¹⁷ |
| 600 | 10²¹ | +0.042 | +58 | +58 | +40 | +42 | +49 | 8.95×10¹⁷ |
| 900 | 10¹⁷ | −0.331 | +265 | +269 | +369 | +351 | +412 | 1.81×10¹⁶ |
| 900 | 3×10¹⁷ | −0.331 | +266 | +270 | +369 | +352 | +412 | 1.82×10¹⁶ |
| 900 | 10¹⁸ | −0.329 | +270 | +274 | +370 | +353 | +411 | 1.85×10¹⁶ |
| 900 | 3×10¹⁸ | −0.325 | +280 | +283 | +371 | +356 | +409 | 1.94×10¹⁶ |
| 900 | 10¹⁹ | −0.309 | +307 | +310 | +372 | +361 | +399 | 2.31×10¹⁶ |
| 900 | 3×10¹⁹ | −0.269 | +331 | +332 | +352 | +349 | +365 | 3.66×10¹⁶ |
| 900 | 10²⁰ | −0.189 | +282 | +282 | +276 | +277 | +282 | 9.56×10¹⁶ |
| 900 | 3×10²⁰ | −0.099 | +191 | +191 | +180 | +182 | +185 | 2.58×10¹⁷ |
| 900 | 10²¹ | +0.020 | +73 | +71 | +55 | +57 | +61 | 6.12×10¹⁷ |

With four different tenths of the k-points left out of the fit, the mean S at 300 K and 10¹⁹ holes per cm³ is +461.0, +461.0, +461.0 and +461.1.

With electrons, which are too heavy for band transport, so that these are formal values, BoltzTraP2's sums give the following, with S in μV/K:

| T (K) | Net doping per cm³ | Fermi level into the band (eV) | S xx | S yy | S zz | Mean S | Mean S in the second model | σ/τ (S/(m s)) |
| --- | --- | --- | --- | --- | --- | --- | --- | --- |
| 300 | 10¹⁷ | −0.247 | −929 | −930 | −891 | −902 | −892 | 3.23×10¹³ |
| 300 | 3×10¹⁷ | −0.219 | −834 | −835 | −796 | −808 | −797 | 9.68×10¹³ |
| 300 | 10¹⁸ | −0.188 | −730 | −732 | −692 | −704 | −693 | 3.23×10¹⁴ |
| 300 | 3×10¹⁸ | −0.160 | −636 | −637 | −598 | −609 | −599 | 9.67×10¹⁴ |
| 300 | 10¹⁹ | −0.128 | −532 | −533 | −494 | −505 | −495 | 3.22×10¹⁵ |
| 300 | 3×10¹⁹ | −0.100 | −437 | −438 | −399 | −410 | −400 | 9.59×10¹⁵ |
| 300 | 10²⁰ | −0.068 | −331 | −333 | −293 | −305 | −295 | 3.12×10¹⁶ |
| 300 | 3×10²⁰ | −0.038 | −232 | −233 | −194 | −207 | −197 | 8.77×10¹⁶ |
| 300 | 10²¹ | −0.001 | −112 | −113 | −74 | −91 | −82 | 2.28×10¹⁷ |
| 600 | 10¹⁷ | −0.391 | +381 | +389 | +545 | +519 | +617 | 1.88×10¹⁵ |
| 600 | 3×10¹⁷ | −0.387 | +348 | +357 | +533 | +503 | +615 | 1.77×10¹⁵ |
| 600 | 10¹⁸ | −0.373 | +225 | +237 | +476 | +431 | +603 | 1.46×10¹⁵ |
| 600 | 3×10¹⁸ | −0.340 | −127 | −115 | +204 | +126 | +472 | 1.15×10¹⁵ |
| 600 | 10¹⁹ | −0.284 | −440 | −437 | −310 | −353 | −92 | 1.76×10¹⁵ |
| 600 | 3×10¹⁹ | −0.227 | −423 | −423 | −388 | −402 | −354 | 4.64×10¹⁵ |
| 600 | 10²⁰ | −0.164 | −327 | −328 | −307 | −316 | −310 | 1.49×10¹⁶ |
| 600 | 3×10²⁰ | −0.105 | −230 | −230 | −210 | −220 | −218 | 4.24×10¹⁶ |
| 600 | 10²¹ | −0.032 | −110 | −111 | −91 | −102 | −102 | 1.15×10¹⁷ |
| 900 | 10¹⁷ | −0.400 | +264 | +268 | +368 | +351 | +412 | 1.80×10¹⁶ |
| 900 | 3×10¹⁷ | −0.400 | +262 | +267 | +368 | +350 | +412 | 1.79×10¹⁶ |
| 900 | 10¹⁸ | −0.398 | +258 | +263 | +367 | +349 | +413 | 1.77×10¹⁶ |
| 900 | 3×10¹⁸ | −0.394 | +246 | +251 | +364 | +344 | +414 | 1.69×10¹⁶ |
| 900 | 10¹⁹ | −0.378 | +195 | +201 | +348 | +319 | +416 | 1.46×10¹⁶ |
| 900 | 3×10¹⁹ | −0.338 | +30 | +38 | +252 | +200 | +388 | 1.12×10¹⁶ |
| 900 | 10²⁰ | −0.260 | −215 | −213 | −77 | −125 | +113 | 1.27×10¹⁶ |
| 900 | 3×10²⁰ | −0.173 | −215 | −215 | −180 | −195 | −140 | 2.87×10¹⁶ |
| 900 | 10²¹ | −0.065 | −110 | −111 | −94 | −103 | −104 | 7.60×10¹⁶ |

With four different tenths of the k-points left out of the fit, the mean S at 300 K and 10¹⁹ electrons per cm³ is −505.3, −505.3, −505.3 and −505.3.

### Limits

The error bar on a Seebeck coefficient from the bands alone is its largest change when a tenth of the k-points is left out of the fit. That covers the sampling alone, and not the functional or the model. Spin–orbit coupling is left out of S52, though heavy elements make up much of a band edge in the run that relaxed the cell, so that side's mass is uncertain. U − J is 2.5 eV on Co d, as fixed by matching HSE06's moment in this compound; 1.3 eV on Mo d, as fixed by matching half of HSE06's gap in this compound. The moments were started opposed, as in the lowest of the calculated orders, and the cell ended with 5.0 μB. That state is kept at every temperature. That parts the two spins' edges by 716 meV for holes and 35 meV for electrons. Once heat disorders the moments both spins would count alike, which can double a band's effective density of states and add up to (k/e) ln 2 to the size of its Seebeck coefficient. Any open shell's filling is the one in which the run settled, and wasn't compared with others. No power factor is given. Moments that heat has disordered would scatter the carriers and change their bands, which this calculation leaves out. The holes are so heavy that they may hop, and the Seebeck coefficient of a band then doesn't apply. The electrons are so heavy that they may hop, and the Seebeck coefficient of a band then doesn't apply. The bands are taken as rigid, and as they are at 0 K. Whether the crystal can be doped so far, or survives these temperatures, isn't decided here.
